# Simulated properties of CrGaPRu3O9, polymorph F3

The nominal charges in CrGaPRu3O9 are Cr +3, Ga +3, P +3, Ru +3 and O -2. A structure search gave the polymorphs and their orderings their names. “The learned potential” is the interatomic potential of that search. Our DFT code, like VASP, is a plane-wave DFT code. These logs supplement a report on the compound, whose other calculations supply the inputs that aren't derived here.

F3-1, one ordering of polymorph F3, as relaxed in r²SCAN+rVV10 with no U, in fractional coordinates:
P1; a 8.220, b 9.049, c 9.088, α 87.3, β 74.0, γ 72.6
Cr 0.489 0.134 0.124
Cr 0.174 0.902 0.509
Cr 0.826 0.101 0.486
Cr 0.508 0.371 0.370
Ga 0.494 0.251 0.748
Ga 0.500 0.502 0.999
Ga 0.507 0.753 0.246
Ga 0.501 0.003 0.495
P 0.846 0.385 0.688
P 0.156 0.618 0.306
P 0.845 0.890 0.190
P 0.156 0.115 0.805
Ru 0.141 0.549 0.637
Ru 0.157 0.417 0.005
Ru 0.845 0.587 0.989
Ru 0.861 0.212 0.116
Ru 0.511 0.875 0.873
Ru 0.862 0.453 0.356
Ru 0.139 0.792 0.879
Ru 0.495 0.628 0.622
Ru 0.135 0.050 0.145
Ru 0.866 0.716 0.613
Ru 0.864 0.955 0.852
Ru 0.136 0.288 0.382
O 0.598 0.616 0.086
O 0.441 0.680 0.861
O 0.440 0.417 0.600
O 0.088 0.591 0.863
O 0.221 0.251 0.824
O 0.046 0.855 0.123
O 0.954 0.150 0.872
O 0.914 0.412 0.130
O 0.779 0.439 0.856
O 0.563 0.576 0.381
O 0.559 0.331 0.137
O 0.404 0.396 0.903
O 0.233 0.236 0.149
O 0.239 0.478 0.399
O 0.222 0.567 0.138
O 0.768 0.524 0.591
O 0.781 0.752 0.172
O 0.770 0.767 0.845
O 0.592 0.108 0.594
O 0.439 0.175 0.357
O 0.439 0.928 0.111
O 0.075 0.082 0.380
O 0.220 0.753 0.334
O 0.048 0.351 0.623
O 0.955 0.650 0.372
O 0.925 0.922 0.617
O 0.780 0.949 0.357
O 0.559 0.088 0.895
O 0.562 0.824 0.633
O 0.409 0.889 0.405
O 0.238 0.735 0.648
O 0.236 0.982 0.906
O 0.222 0.054 0.639
O 0.760 0.024 0.093
O 0.780 0.251 0.661
O 0.759 0.270 0.348
Cr has 6 O at 1.88–2.10 Å; Ga has 4 O at 1.78–2.04 Å; P has 4 O at 1.52–1.58 Å; Ru has 5 or 6 O at 1.93–2.36 Å; Ru–Ru contacts of 2.37–2.61 Å.
By those neighbours, the Cr polyhedra share corners and edges with one another and form isolated groups; the Ga polyhedra share corners with one another and form chains; no two P share an anion; the Ru polyhedra share corners and edges with one another and form a three-dimensional network. All the bonds between cations and anions together form a three-dimensional network.

A calculation below may use another cell or other axes, or relax the structure again.

## Magnetism of CrGaPRu3O9, polymorph F3

These runs look for the magnetic ground state. They fix a Hubbard U, try several fillings of the open shells, and go on to compare spin orders where there are any to compare.

Starting structure, polymorph F3 (state F3-1), as r²SCAN+rVV10 relaxed it
atoms  volume (Å³ an atom)
60     10.328

Our DFT code, linear response in r²SCAN+U, polymorph F3, in a first state, with U in = Cr 4.0 eV, Ru 4.0 eV, cell repeated 1×1×1
Crystal: 60 atoms, lattice volume = 619.650 Å³
Cr (atom 40 and its equivalents): n₀ = 4.1639, χ₀ = -0.2274 eV⁻¹, χ = -0.1216 eV⁻¹, U = 3.825 eV
Cr (atom 41 and its equivalents): n₀ = 4.1918, χ₀ = -0.2220 eV⁻¹, χ = -0.1197 eV⁻¹, U = 3.843 eV
Cr (atom 42 and its equivalents): n₀ = 4.1901, χ₀ = -0.2220 eV⁻¹, χ = -0.1197 eV⁻¹, U = 3.849 eV
Cr (atom 43 and its equivalents): n₀ = 4.1678, χ₀ = -0.2245 eV⁻¹, χ = -0.1207 eV⁻¹, U = 3.829 eV
Ru (atom 48 and its equivalents): n₀ = 6.7026, χ₀ = -0.2973 eV⁻¹, χ = -0.1374 eV⁻¹, U = 3.925 eV
Ru (atom 49 and its equivalents): n₀ = 6.4733, χ₀ = -0.3000 eV⁻¹, χ = -0.1406 eV⁻¹, U = 3.693 eV
Ru (atom 50 and its equivalents): n₀ = 6.4595, χ₀ = -0.2904 eV⁻¹, χ = -0.1400 eV⁻¹, U = 3.605 eV
Ru (atom 51 and its equivalents): n₀ = 6.6995, χ₀ = -0.3135 eV⁻¹, χ = -0.1394 eV⁻¹, U = 4.073 eV
(the other sites' lines are left out, though they count in each element's mean)

Our DFT code, linear response in r²SCAN+U, polymorph F3, in the lowest state of the search below, with U in = Cr 3.84 eV, Ru 3.51 eV, cell repeated 1×1×1
Crystal: 60 atoms, lattice volume = 619.650 Å³
Cr (atom 40 and its equivalents): n₀ = 4.1547, χ₀ = -0.2214 eV⁻¹, χ = -0.1209 eV⁻¹, U = 3.753 eV
Cr (atom 41 and its equivalents): n₀ = 4.1717, χ₀ = -0.2070 eV⁻¹, χ = -0.1178 eV⁻¹, U = 3.652 eV
Cr (atom 42 and its equivalents): n₀ = 4.1728, χ₀ = -0.2070 eV⁻¹, χ = -0.1177 eV⁻¹, U = 3.659 eV
Cr (atom 43 and its equivalents): n₀ = 4.1623, χ₀ = -0.2187 eV⁻¹, χ = -0.1201 eV⁻¹, U = 3.755 eV
Ru (atom 48 and its equivalents): n₀ = 6.7660, χ₀ = -0.3733 eV⁻¹, χ = -0.1516 eV⁻¹, U = 3.633 eV
Ru (atom 49 and its equivalents): n₀ = 6.5374, χ₀ = -0.4343 eV⁻¹, χ = -0.1479 eV⁻¹, U = 4.260 eV
Ru (atom 50 and its equivalents): n₀ = 6.5292, χ₀ = -0.4343 eV⁻¹, χ = -0.1481 eV⁻¹, U = 4.249 eV
Ru (atom 51 and its equivalents): n₀ = 6.7338, χ₀ = -0.3659 eV⁻¹, χ = -0.1484 eV⁻¹, U = 3.656 eV
(the other sites' lines are left out, though they count in each element's mean)



Occupation-matrix control in r²SCAN+U, polymorph F3, Cr with 3 electrons: 12 of 12 starts converged (the shell has 10 high-spin fillings), and the lowest 10 are listed
start                  above lowest (eV an ion)  gap (eV)  moments (μB)
↑ xz xy, ↓ xz          0.0000                    0.00      O |m| 0.00 to 0.18 Cr |m| 2.46 to 2.55 Ru |m| 0.27 to 2.94
↑ xz yz x2-y2, ↓ none  0.0383                    0.14      O |m| 0.00 to 0.20 Cr |m| 2.46 to 2.55 Ru |m| 0.27 to 2.70
↑ z2 x2-y2 xy, ↓ none  0.5900                    0.00      O |m| 0.00 to 0.33 Cr |m| 2.47 to 2.55 Ru |m| 0.33 to 2.91
↑ z2 xz x2-y2, ↓ none  0.5939                    0.00      O |m| 0.00 to 0.33 Cr |m| 2.47 to 2.55 Ru |m| 0.29 to 2.90
↑ z2 yz x2-y2, ↓ none  0.5939                    0.00      O |m| 0.00 to 0.33 Cr |m| 2.47 to 2.55 Ru |m| 0.29 to 2.90
↑ xz yz xy, ↓ none     0.5940                    0.00      O |m| 0.00 to 0.33 Cr |m| 2.47 to 2.55 Ru |m| 0.29 to 2.90
↑ xz x2-y2 xy, ↓ none  0.5940                    0.00      O |m| 0.00 to 0.33 Cr |m| 2.47 to 2.55 Ru |m| 0.29 to 2.90
↑ yz x2-y2 xy, ↓ none  0.5940                    0.00      O |m| 0.00 to 0.33 Cr |m| 2.47 to 2.55 Ru |m| 0.29 to 2.90
↑ z2 xz xy, ↓ none     0.5940                    0.00      O |m| 0.00 to 0.33 Cr |m| 2.47 to 2.55 Ru |m| 0.29 to 2.90
↑ z2 xz yz, ↓ none     0.5940                    0.00      O |m| 0.00 to 0.33 Cr |m| 2.47 to 2.55 Ru |m| 0.29 to 2.90

Occupation-matrix control in r²SCAN+U, polymorph F3, Ru with 6 electrons on five of the cell's twelve Ru ions, over which the whole cell's energy is shared, while the others start as they last ended: 9 of 9 starts converged (the shell has 5 high-spin fillings), and the lowest 9 are listed
start                         above lowest (eV an ion)  gap (eV)  moments (μB)
↑ z2 xz yz x2-y2 xy, ↓ xy     0.0000                    0.05      O |m| 0.00 to 0.20 Cr |m| 2.44 to 2.54 Ru |m| 0.31 to 2.85
↑ z2 xz yz xy, ↓ xz xy        0.0000                    0.05      O |m| 0.00 to 0.20 Cr |m| 2.44 to 2.54 Ru |m| 0.31 to 2.85
↑ xz yz xy, ↓ xz yz xy        0.1692                    0.19      O |m| 0.00 to 0.21 Cr |m| 2.44 to 2.54 Ru |m| 0.28 to 2.92
↑ z2 xz yz, ↓ z2 xz yz        0.2894                    0.00      O |m| 0.00 to 0.21 Cr |m| 2.44 to 2.55 Ru |m| 0.29 to 2.89
↑ z2 xz yz xy, ↓ xz yz        0.8896                    0.00      O |m| 0.00 to 0.21 Cr |m| 2.46 to 2.56 Ru |m| 0.33 to 2.90
↑ z2 xz yz x2-y2 xy, ↓ yz     1.0647                    0.00      O |m| 0.00 to 0.30 Cr |m| 2.47 to 2.56 Ru |m| 0.32 to 2.91
↑ z2 xz yz x2-y2 xy, ↓ xz     1.2973                    0.00      O |m| 0.00 to 0.33 Cr |m| 2.47 to 2.55 Ru |m| 0.33 to 2.91
↑ z2 xz yz x2-y2 xy, ↓ z2     1.3025                    0.00      O |m| 0.00 to 0.34 Cr |m| 2.47 to 2.55 Ru |m| 0.36 to 2.90
↑ z2 xz yz x2-y2 xy, ↓ x2-y2  1.3054                    0.00      O |m| 0.00 to 0.22 Cr |m| 2.47 to 2.55 Ru |m| 0.31 to 2.90

Occupation-matrix control in r²SCAN+U, polymorph F3, Ru with 5 electrons on seven of the cell's twelve Ru ions, over which the whole cell's energy is shared, while the others start as they last ended: 5 of 5 starts converged (the shell has 1 high-spin filling), and the lowest 5 are listed
start                        above lowest (eV an ion)  gap (eV)  moments (μB)
↑ z2 xz yz xy, ↓ yz          0.0000                    0.47      O |m| 0.00 to 0.10 Cr |m| 2.41 to 2.53 Ru |m| 0.33 to 2.56
↑ xz yz xy, ↓ yz xy          0.0000                    0.47      O |m| 0.00 to 0.10 Cr |m| 2.41 to 2.53 Ru |m| 0.33 to 2.56
↑ xz yz xy, ↓ xz xy          0.0066                    0.41      Cr |m| 2.40 to 2.53 Ru |m| 0.32 to 2.56
↑ z2 xz yz xy, ↓ xy          0.8218                    0.32      O |m| 0.00 to 0.15 Cr |m| 2.44 to 2.54 Ru |m| 0.41 to 2.67
↑ z2 xz yz x2-y2 xy, ↓ none  1.7423                    0.00      O |m| 0.00 to 0.35 Cr |m| 2.47 to 2.55 Ru |m| 1.37 to 2.91

U-ramping in r²SCAN+U, polymorph F3
share of U  E (eV)         gap (eV)
0           -122885.29946  0.438
0.1         -122881.43906  0.529
0.2         -122877.62419  0.605
0.4         -122870.11931  0.761
0.6         -122862.80952  0.927
0.8         -122855.83716  1.041
1           -122849.19992  1.072

The routes to the ground state at that U, polymorph F3. Each is named for its start, which the run is free to leave. The fillings tried have the nominal charge's count of electrons, or one within an electron of it. Where none of them beat the state that the search began with, an element's lowest filling is that state's
route                          E (eV)         gap (eV)  moments (μB)
lowest of all                  -122849.43314  1.665     Cr +2.53,+2.40,+2.42,+2.50 Ru |m| 0.44 to 1.01
each element's lowest filling  -122849.17007  0.763     Cr +2.53,+2.41,+2.42,+2.50 Ru |m| 0.01 to 0.89
Our code's search              -122849.43314  1.665     Cr +2.53,+2.40,+2.42,+2.50 Ru |m| 0.44 to 1.01
U-ramping                      -122849.19992  1.072     Cr +2.53,+2.40,+2.42,+2.50 Ru |m| 0.01 to 0.98

Unlike fillings after relaxation of the cell and atoms in r²SCAN+U+D4, polymorph F3. The spin orders are calculated on filling 2
state                      atoms  volume (Å³ an atom)  space group  E (eV)         gap (eV)  moments (μB)
filling 1 (stopped short)  60     10.328               P1           -122855.9694   0.874     Cr +2.53,+2.38,+2.41,+2.52 Ru |m| 0.01 to 1.02
filling 2                  60     10.733               P1           -122858.90578  2.085     Cr +2.55,+2.44,+2.45,+2.56 Ru |m| 0.16 to 1.20
filling 3 (stopped short)  60     10.328               P1           -122855.96939  0.874     Cr +2.53,+2.38,+2.41,+2.52 Ru |m| 0.01 to 1.02

The primitive cell to which the supercells and wavevectors below refer, and its spins, polymorph F3
a =   8.4671  -0.0932  -0.0454  (Å; length 8.468)
b =   2.6839   8.6800   0.0521  (Å; length 9.086)
c =   2.5476  -0.3335   8.7162  (Å; length 9.087)
element  fractional position   moment (μB)
Cr       0.4939 0.1318 0.1232  +2.55
Cr       0.1757 0.8999 0.5120  +2.44
Cr       0.8262 0.1036 0.4841  +2.45
Cr       0.5080 0.3716 0.3722  +2.56
Ru       0.1763 0.4019 0.0082  +0.62
Ru       0.8271 0.6019 0.9833  -0.61
Ru       0.5047 0.8774 0.8737  +0.73
Ru       0.8527 0.4659 0.3427  +1.17
Ru       0.4946 0.6297 0.6194  +0.72
Ru       0.1477 0.0386 0.1543  +1.20
Ru       0.8577 0.7268 0.6035  +1.17
Ru       0.8527 0.9678 0.8433  +1.19
smaller moments, which no order below turns over: Ru +0.23, Ru +0.16, Ru +0.18, Ru +0.17
The search's lowest state had opposed moments. At least one of them, on Ru, is too small in this relaxed state to count among these spins, so every order below may lie above a state that keeps it.

The lowest order after its own relaxation in r²SCAN+U+D4, polymorph F3
state         atoms  volume (Å³ an atom)  space group  E (eV)         gap (eV)  moments (μB)
lowest order  60     10.744               P1           -122859.07751  1.86      Cr +2.54,+2.45,+2.46,+2.55 Ru |m| 0.16 to 1.20



Our DFT code, the lowest of the runs with spin–orbit coupling, polymorph F3. Fully relativistic potentials give this energy a zero of its own.
r²SCAN+U gives a shell that isn't half full too little orbital moment, in an f shell by several times, so its orbital and total moments here are unreliable
Magnetization: |M| = 13.9879 μB,  M = (+8.9565, +10.6632, +1.3178) μB
E sigma→0 (E₀):  -122758.113055 eV
--- Hubbard shell moments (per corrected site; Tr N in electrons; μ in μ_B) ---
  shell 0 (Cr): Tr N=4.1416  μ_S=(+1.9097, +2.2722, +0.2862)  μ_L=(-0.0185, -0.0236, -0.0015)  μ=(+1.8912, +2.2486, +0.2847)
  shell 1 (Cr): Tr N=4.1511  μ_S=(+1.8721, +2.2277, +0.2804)  μ_L=(-0.0157, -0.0187, +0.0012)  μ=(+1.8564, +2.2090, +0.2817)
  shell 2 (Cr): Tr N=4.1475  μ_S=(+1.8753, +2.2321, +0.2807)  μ_L=(-0.0165, -0.0182, +0.0010)  μ=(+1.8589, +2.2139, +0.2817)
  shell 3 (Cr): Tr N=4.1422  μ_S=(+1.9188, +2.2835, +0.2874)  μ_L=(-0.0181, -0.0228, -0.0014)  μ=(+1.9006, +2.2607, +0.2860)
  shell 4 (Ru): Tr N=6.6568  μ_S=(+0.9955, +1.1900, +0.1463)  μ_L=(+0.1244, +0.1420, +0.0273)  μ=(+1.1199, +1.3320, +0.1736)
  (the other shells' lines are left out)

Our DFT code, high-frequency dielectric response in HSE06, polymorph F3
The run gave no tensor, so it sets no share of exact exchange, and the final method is HSE06+D4.

On the structure relaxed in HSE06+D4, polymorph F3 (60 atoms, P1, 10.295 Å³ an atom). The gaps are between the points of a coarse k-mesh, and so are upper limits
method and order          E (eV)         gap (eV)  net moment (μB)  moments (μB)
HSE06+D4, lowest order    -122663.28035  1.507     14.0             Cr +2.48,+2.38,+2.39,+2.49 Ru |m| 0.14 to 0.77
HSE06+D4, parallel spins  -122663.31039  1.51      22.0             Cr +2.50,+2.39,+2.39,+2.49 Ru |m| 0.12 to 0.78
runs in which some moments turned over or changed size, to under a third, and which so ended in another state than they started in: that relaxation

Our DFT code, HSE06+D4, polymorph F3: the lowest order once more, with slower mixing and whole bands filled, since none of the final hybrid runs ended in it. It is on the structure that r²SCAN+U+D4 relaxed, at 500 eV and on a 2×2×2 k-mesh
Crystal: 60 atoms, lattice volume = 644.617 Å³
Magnetization: 14.0000 μB (275.0000 up, 261.0000 down)
Absolute magnetization: 26.0599 μB (∫|ρ↑−ρ↓|, with the PAW one-centre terms)
E sigma→0 (E₀):  -122662.076877 eV
gap on that mesh (eV): 1.685
element  moment in r²SCAN+U (μB)  in HSE06 (μB)
Cr       +2.54                    +2.51
Cr       +2.45                    +2.43
Cr       +2.46                    +2.44
Cr       +2.55                    +2.52
Ru       +1.13                    +0.83
Ru       -0.61                    -0.60
Ru       -0.64                    -0.62
Ru       +0.16                    +0.37
Ru       +0.71                    +0.69
Ru       +1.17                    +1.00
Ru       -0.17                    -0.39
Ru       +0.73                    +0.71
Ru       +1.20                    +1.02
Ru       -1.13                    -0.83
Ru       -1.17                    -0.99
Ru       +0.17                    +0.37

### Limits

An order is the lowest only among the collinear ones that were tried, and on the one state of the open shells that they started from. Any temperature is for classical spins with fitted couplings. For an open f shell that isn't half filled, those leave out the shell's large anisotropy, and the temperature is no prediction.

## Charges and bonding of CrGaPRu3O9 in polymorph F3

Values are for ordering F3-1 (P1) alone. It stands for 100% of this polymorph's weight at 300 K, which includes any orderings that have no DFT of their own.

Bader's analysis divides space at the surfaces across which the electron density has no gradient, so that each nucleus has a basin. The basins were found in the density of all electrons, rebuilt from the projector-augmented waves, with the weights of Yu and Trinkle in critic2. The smooth valence density was then added up in them, since a grid can't resolve the cusps at the nuclei.

The cell has 60 atoms, and these vectors in Å, which fix the axes x, y and z and all fractional coordinates: a₁ = (8.2202, -0.0011, -0.0033); a₂ = (2.6997, 8.6366, 0.0160); a₃ = (2.5129, -0.3529, 8.7262). The density is that of r²SCAN+rVV10 in VASP at 600 eV, on a 3×2×2 mesh of k-points, and is tabulated on a grid of 144×160×160 points. A Hubbard U − J of 2.3 eV on the d shell of Cr and 1.2 eV on the d shell of Ru is added, as calculated in VASP for this composition (for Cr chosen within the range tried to match HSE06's moment; for Ru chosen within the range tried to match half of HSE06's gap), and the structure is kept as it was relaxed, without a U and with the relaxation's own spins. The spins are parallel, as in the relaxation, which need not be the lowest order.

```
       N       E                     dE             d eps       ncg     rms          rms(c)
DAV:   1     0.143880986001E+05    0.14388E+05   -0.27367E+05 11112   0.239E+03
DAV:   2     0.190649008300E+04   -0.12482E+05   -0.12014E+05 11232   0.123E+03
DAV:   3    -0.590970543874E+03   -0.24975E+04   -0.23176E+04 18352   0.525E+02
DAV:   4    -0.956143114795E+03   -0.36517E+03   -0.34022E+03 21136   0.292E+02
DAV:   5    -0.101670749999E+04   -0.60564E+02   -0.55606E+02 21248   0.861E+01
DAV:   6    -0.103160539819E+04   -0.14898E+02   -0.13694E+02 21184   0.559E+01    0.716E+01
DAV:   7    -0.725970965137E+03    0.30563E+03   -0.24721E+02 18944   0.816E+01    0.439E+01
DAV:   8    -0.723756749727E+03    0.22142E+01   -0.92697E+01 20032   0.493E+01    0.354E+01
DAV:   9    -0.723281024076E+03    0.47573E+00   -0.49548E+01 20080   0.286E+01    0.233E+01
DAV:  10    -0.726116746991E+03   -0.28357E+01   -0.74856E+00 20136   0.136E+01    0.190E+01
DAV:  11    -0.728419519065E+03   -0.23028E+01   -0.37915E+00 19784   0.112E+01    0.954E+00
DAV:  12    -0.728996359352E+03   -0.57684E+00   -0.16617E+00 20264   0.566E+00    0.403E+00
DAV:  13    -0.729236905349E+03   -0.24055E+00   -0.48098E-01 20728   0.425E+00    0.189E+00
DAV:  14    -0.729267935058E+03   -0.31030E-01   -0.12537E-01 20912   0.177E+00    0.117E+00
DAV:  15    -0.729271375229E+03   -0.34402E-02   -0.35178E-02 20832   0.127E+00    0.883E-01
DAV:  16    -0.729272692520E+03   -0.13173E-02   -0.17091E-02 20736   0.871E-01    0.584E-01
DAV:  17    -0.729274027983E+03   -0.13355E-02   -0.74949E-03 20536   0.455E-01    0.293E-01
DAV:  18    -0.729274294312E+03   -0.26633E-03   -0.36509E-03 20296   0.301E-01    0.207E-01
DAV:  19    -0.729274464524E+03   -0.17021E-03   -0.18335E-03 19440   0.205E-01    0.165E-01
DAV:  20    -0.729274547860E+03   -0.83336E-04   -0.10892E-03 18240   0.147E-01    0.119E-01
DAV:  21    -0.729274613614E+03   -0.65754E-04   -0.97749E-04 17968   0.113E-01    0.634E-02
DAV:  22    -0.729274685761E+03   -0.72148E-04   -0.43924E-04 16664   0.849E-02    0.652E-02
DAV:  23    -0.729274661037E+03    0.24725E-04   -0.77433E-04 16944   0.768E-02    0.758E-02
DAV:  24    -0.729274723165E+03   -0.62129E-04   -0.16507E-04 12264   0.605E-02    0.398E-02
DAV:  25    -0.729274716062E+03    0.71032E-05   -0.67198E-04 13520   0.714E-02    0.929E-02
DAV:  26    -0.729274763375E+03   -0.47313E-04   -0.56430E-04 15192   0.659E-02    0.896E-02
DAV:  27    -0.729274807630E+03   -0.44255E-04   -0.75452E-05 11064   0.461E-02    0.601E-02
DAV:  28    -0.729274855060E+03   -0.47430E-04   -0.10595E-04  9696   0.401E-02    0.419E-02
DAV:  29    -0.729274860779E+03   -0.57191E-05   -0.16734E-04 11936   0.406E-02
   1 F= -.72927486E+03 E0= -.72927486E+03  d E =-.108784E-11  mag=    22.0000
```

This is critic2's table, with the atoms in order of atomic number. Volumes are in bohr³, each of 0.14818 Å³. The last column has the valence electrons in each basin, and the columns cp, ncp and mult, which label the sites, aren't used. Nor are Pop and Lap, the sums of the whole density and its Laplacian, which the cusps spoil.

```
* Integrated atomic properties
# Integrable properties 1 to 4
# Id   cp   ncp   Name  Z   mult     Volume            Pop             Lap          electrons
  1    1    1      O    8   --   7.00764624E+01  9.14634025E+00 -5.60019854E-02  7.15516947E+00
  2    2    2      O    8   --   7.51394939E+01  9.10667419E+00 -8.21245558E-01  7.11663089E+00
  3    3    3      O    8   --   7.83648814E+01  9.20650524E+00  5.90299575E-01  7.20284314E+00
  4    4    4      O    8   --   6.05205734E+01  8.97877676E+00 -1.21170634E-01  6.99157748E+00
  5    5    5      O    8   --   7.95919290E+01  9.48043865E+00 -2.88249403E-01  7.45305603E+00
  6    6    6      O    8   --   7.31787363E+01  9.41171345E+00 -8.65158055E-01  7.41425911E+00
  7    7    7      O    8   --   7.31102536E+01  9.40686252E+00 -6.82255460E-01  7.41177480E+00
  8    8    8      O    8   --   6.06331818E+01  8.99119556E+00 -1.41801826E+00  6.99438680E+00
  9    9    9      O    8   --   8.03254122E+01  9.47172946E+00 -2.40560369E-01  7.44705666E+00
  10   10   10     O    8   --   7.85415546E+01  9.28721732E+00  3.06122887E-01  7.19950953E+00
  11   11   11     O    8   --   8.21500921E+01  9.26679336E+00  4.77514663E-01  7.26525026E+00
  12   12   12     O    8   --   7.12736304E+01  9.15421188E+00 -2.78399446E-01  7.16724185E+00
  13   13   13     O    8   --   6.65045884E+01  9.07222216E+00 -1.45604787E-01  7.08136508E+00
  14   14   14     O    8   --   6.78540069E+01  9.40994299E+00 -7.10614135E-02  7.41647615E+00
  15   15   15     O    8   --   7.99674625E+01  9.46744646E+00 -6.23261982E-01  7.44684793E+00
  16   16   16     O    8   --   6.47826950E+01  9.37366100E+00  1.22804605E-01  7.38320260E+00
  17   17   17     O    8   --   7.98211795E+01  9.44047838E+00 -4.42174501E-01  7.45270291E+00
  18   18   18     O    8   --   6.31253589E+01  9.02556308E+00  1.67805800E-01  7.02010221E+00
  19   19   19     O    8   --   7.35430507E+01  9.25011235E+00  1.29975888E-01  7.25136896E+00
  20   20   20     O    8   --   8.20392239E+01  9.30096026E+00  2.49697624E-01  7.26723625E+00
  21   21   21     O    8   --   7.91039259E+01  9.18564274E+00  2.55890524E-01  7.19528021E+00
  22   22   22     O    8   --   7.15285901E+01  9.17198580E+00 -1.09702220E+00  7.15909113E+00
  23   23   23     O    8   --   8.31612504E+01  9.48194492E+00  2.69177273E-01  7.49032982E+00
  24   24   24     O    8   --   7.31419898E+01  9.41418094E+00 -3.70331512E+00  7.41114652E+00
  25   25   25     O    8   --   7.32085814E+01  9.40899068E+00 -5.59785955E-01  7.41283139E+00
  26   26   26     O    8   --   7.13558743E+01  9.14041065E+00 -9.02247406E-03  7.15557020E+00
  27   27   27     O    8   --   8.16882580E+01  9.50770447E+00  1.93063324E-01  7.48656827E+00
  28   28   28     O    8   --   7.90155579E+01  9.20095792E+00  1.70327885E-01  7.19993106E+00
  29   29   29     O    8   --   7.51069662E+01  9.11593258E+00 -5.45765484E-01  7.11499702E+00
  30   30   30     O    8   --   7.26128388E+01  9.25914142E+00  1.10017188E-01  7.24796870E+00
  31   31   31     O    8   --   6.34353182E+01  9.04932430E+00 -8.59104702E-01  7.06757967E+00
  32   32   32     O    8   --   6.53669943E+01  9.44786634E+00 -2.00031642E-01  7.38280552E+00
  33   33   33     O    8   --   8.20972402E+01  9.48860909E+00  5.52882474E-01  7.48645893E+00
  34   34   34     O    8   --   6.83461119E+01  9.42423967E+00 -5.12685103E-01  7.41721104E+00
  35   35   35     O    8   --   8.28745262E+01  9.50169847E+00  8.37434122E-01  7.49064479E+00
  36   36   36     O    8   --   6.67408077E+01  9.12316915E+00 -1.72742241E-01  7.13077975E+00
  37   37   37     P    15  --   1.88628301E+01  1.11642953E+01  8.25524566E-01  1.25109816E+00
  38   38   38     P    15  --   1.88422879E+01  1.12299375E+01  1.03089691E+00  1.24990620E+00
  39   39   39     P    15  --   1.87989816E+01  1.10181021E+01  7.61025868E-01  1.24893984E+00
  40   40   40     P    15  --   1.88378244E+01  1.10318206E+01  3.59156171E-01  1.25093738E+00
  41   41   41     Cr   24  --   5.53322661E+01  2.15634586E+01 -1.05402539E+00  1.20884695E+01
  42   42   42     Cr   24  --   5.14758611E+01  2.13857042E+01 -7.89303475E-02  1.20601245E+01
  43   43   43     Cr   24  --   5.15436969E+01  2.22446216E+01 -9.19849417E-02  1.20606144E+01
  44   44   44     Cr   24  --   5.49036034E+01  2.17531985E+01 -1.14905787E+00  1.20899898E+01
  45   45   45     Ga   31  --   4.88625468E+01  2.91864463E+01 -5.34447472E-01  1.09963629E+01
  46   46   46     Ga   31  --   4.97693839E+01  3.08816033E+01  1.70808974E-01  1.10054027E+01
  47   47   47     Ga   31  --   4.91786094E+01  2.78639677E+01  6.65805637E-02  1.09996350E+01
  48   48   48     Ga   31  --   4.96754475E+01  2.84737544E+01 -5.22078694E-02  1.10059394E+01
  49   49   49     Ru   44  --   9.00413593E+01  4.58998520E+01  1.66815150E+00  1.48736745E+01
  50   50   50     Ru   44  --   7.88961428E+01  4.09899546E+01  4.70496977E-02  1.44717687E+01
  51   51   51     Ru   44  --   7.86479195E+01  4.26492044E+01  5.41692965E-01  1.44623792E+01
  52   52   52     Ru   44  --   8.99694180E+01  4.17640802E+01  2.26622541E+00  1.48728757E+01
  53   53   53     Ru   44  --   8.36148275E+01  4.09639879E+01  8.30105465E-01  1.44406657E+01
  54   54   54     Ru   44  --   8.94995873E+01  4.17576174E+01  3.47859972E-02  1.48557904E+01
  55   55   55     Ru   44  --   8.98408117E+01  4.14704594E+01  1.34943098E+00  1.48585292E+01
  56   56   56     Ru   44  --   8.34518235E+01  4.08464450E+01  6.83374520E-01  1.44439438E+01
  57   57   57     Ru   44  --   9.04355169E+01  4.16470283E+01  6.49289126E-01  1.48470242E+01
  58   58   58     Ru   44  --   9.04057313E+01  4.15120840E+01 -5.42349344E-01  1.48494252E+01
  59   59   59     Ru   44  --   9.09278927E+01  4.13432947E+01  1.44559153E-01  1.48653207E+01
  60   60   60     Ru   44  --   9.04636923E+01  4.21496020E+01  1.35396833E+00  1.48639294E+01
------------------------------------------------------------------------------------------------
  Sum                            4.18160666E+03  1.08496116E+03 -1.15869536E-11  5.35999999E+02
```

critic2 took 17.8 s, reading the grids included, with 16 threads (AMD EPYC).

The basins hold 536.000 of the cell's 536 valence electrons, and fill 619.65 of its 619.65 Å³. An atom's charge is the valence count that the calculation gives it, less the electrons N in its basin. Its radius is that of a sphere of the basin's volume.

The moments are sums of VASP's spin density in soft-edged spheres round the atoms, as large as can be without overlapping (radii Cr 0.85 Å, Ru 0.87 Å). They miss the spin between the spheres, so they can lie below VASP's projected moments.

| Site | Atoms | Fractional position | Valence | N | Charge (e) | Volume (Å³) | Radius (Å) | Moment in a sphere (μB) |
| --- | --- | --- | --- | --- | --- | --- | --- | --- |
| Cr1 | 1 | 0.489 0.134 0.124 | 14 | 12.088 | +1.912 | 8.20 | 1.25 | +2.41 |
| Cr2 | 1 | 0.174 0.902 0.509 | 14 | 12.060 | +1.940 | 7.63 | 1.22 | +2.39 |
| Cr3 | 1 | 0.826 0.101 0.486 | 14 | 12.061 | +1.939 | 7.64 | 1.22 | +2.40 |
| Cr4 | 1 | 0.508 0.371 0.370 | 14 | 12.090 | +1.910 | 8.14 | 1.25 | +2.41 |
| Ga1 | 1 | 0.494 0.251 0.748 | 13 | 10.996 | +2.004 | 7.24 | 1.20 | 0.00 |
| Ga2 | 1 | 0.500 0.502 0.999 | 13 | 11.005 | +1.995 | 7.38 | 1.21 | 0.00 |
| Ga3 | 1 | 0.507 0.753 0.246 | 13 | 11.000 | +2.000 | 7.29 | 1.20 | 0.00 |
| Ga4 | 1 | 0.501 0.003 0.495 | 13 | 11.006 | +1.994 | 7.36 | 1.21 | 0.00 |
| P1 | 1 | 0.846 0.385 0.688 | 5 | 1.251 | +3.749 | 2.80 | 0.87 | 0.00 |
| P2 | 1 | 0.156 0.618 0.306 | 5 | 1.250 | +3.750 | 2.79 | 0.87 | 0.00 |
| P3 | 1 | 0.845 0.890 0.190 | 5 | 1.249 | +3.751 | 2.79 | 0.87 | 0.00 |
| P4 | 1 | 0.156 0.115 0.805 | 5 | 1.251 | +3.749 | 2.79 | 0.87 | 0.00 |
| Ru1 | 1 | 0.141 0.549 0.637 | 16 | 14.874 | +1.126 | 13.34 | 1.47 | +0.66 |
| Ru2 | 1 | 0.157 0.417 0.005 | 16 | 14.472 | +1.528 | 11.69 | 1.41 | +0.05 |
| Ru3 | 1 | 0.845 0.587 0.989 | 16 | 14.462 | +1.538 | 11.65 | 1.41 | -0.02 |
| Ru4 | 1 | 0.861 0.212 0.116 | 16 | 14.873 | +1.127 | 13.33 | 1.47 | +0.67 |
| Ru5 | 1 | 0.511 0.875 0.873 | 16 | 14.441 | +1.559 | 12.39 | 1.44 | +0.63 |
| Ru6 | 1 | 0.862 0.453 0.356 | 16 | 14.856 | +1.144 | 13.26 | 1.47 | +0.68 |
| Ru7 | 1 | 0.139 0.792 0.879 | 16 | 14.858 | +1.142 | 13.31 | 1.47 | +0.69 |
| Ru8 | 1 | 0.495 0.628 0.622 | 16 | 14.444 | +1.556 | 12.37 | 1.43 | +0.62 |
| Ru9 | 1 | 0.135 0.050 0.145 | 16 | 14.847 | +1.153 | 13.40 | 1.47 | +0.74 |
| Ru10 | 1 | 0.866 0.716 0.613 | 16 | 14.849 | +1.151 | 13.40 | 1.47 | +0.75 |
| Ru11 | 1 | 0.864 0.955 0.852 | 16 | 14.865 | +1.135 | 13.47 | 1.48 | +0.72 |
| Ru12 | 1 | 0.136 0.288 0.382 | 16 | 14.864 | +1.136 | 13.41 | 1.47 | +0.73 |
| O1 | 1 | 0.598 0.616 0.086 | 6 | 7.155 | -1.155 | 10.38 | 1.35 | 0.00 |
| O2 | 1 | 0.441 0.680 0.861 | 6 | 7.117 | -1.117 | 11.13 | 1.39 | +0.06 |
| O3 | 1 | 0.440 0.417 0.600 | 6 | 7.203 | -1.203 | 11.61 | 1.40 | +0.04 |
| O4 | 1 | 0.088 0.591 0.863 | 6 | 6.992 | -0.992 | 8.97 | 1.29 | -0.01 |
| O5 | 1 | 0.221 0.252 0.824 | 6 | 7.453 | -1.453 | 11.79 | 1.41 | 0.00 |
| O6 | 1 | 0.046 0.855 0.123 | 6 | 7.414 | -1.414 | 10.84 | 1.37 | 0.00 |
| O7 | 1 | 0.954 0.150 0.872 | 6 | 7.412 | -1.412 | 10.83 | 1.37 | 0.00 |
| O8 | 1 | 0.914 0.412 0.130 | 6 | 6.994 | -0.994 | 8.98 | 1.29 | -0.01 |
| O9 | 1 | 0.779 0.439 0.856 | 6 | 7.447 | -1.447 | 11.90 | 1.42 | 0.00 |
| O10 | 1 | 0.563 0.576 0.381 | 6 | 7.199 | -1.199 | 11.64 | 1.41 | +0.01 |
| O11 | 1 | 0.559 0.331 0.137 | 6 | 7.265 | -1.265 | 12.17 | 1.43 | +0.01 |
| O12 | 1 | 0.404 0.396 0.903 | 6 | 7.167 | -1.167 | 10.56 | 1.36 | +0.01 |
| O13 | 1 | 0.233 0.236 0.149 | 6 | 7.081 | -1.081 | 9.86 | 1.33 | -0.02 |
| O14 | 1 | 0.239 0.478 0.399 | 6 | 7.417 | -1.417 | 10.05 | 1.34 | 0.00 |
| O15 | 1 | 0.222 0.567 0.138 | 6 | 7.447 | -1.447 | 11.85 | 1.41 | 0.00 |
| O16 | 1 | 0.768 0.524 0.591 | 6 | 7.383 | -1.383 | 9.60 | 1.32 | +0.01 |
| O17 | 1 | 0.781 0.752 0.172 | 6 | 7.453 | -1.453 | 11.83 | 1.41 | 0.00 |
| O18 | 1 | 0.770 0.767 0.845 | 6 | 7.020 | -1.020 | 9.35 | 1.31 | 0.00 |
| O19 | 1 | 0.592 0.108 0.594 | 6 | 7.251 | -1.251 | 10.90 | 1.38 | +0.02 |
| O20 | 1 | 0.439 0.175 0.357 | 6 | 7.267 | -1.267 | 12.16 | 1.43 | +0.02 |
| O21 | 1 | 0.439 0.928 0.111 | 6 | 7.195 | -1.195 | 11.72 | 1.41 | +0.01 |
| O22 | 1 | 0.075 0.082 0.380 | 6 | 7.159 | -1.159 | 10.60 | 1.36 | 0.00 |
| O23 | 1 | 0.220 0.753 0.334 | 6 | 7.490 | -1.490 | 12.32 | 1.43 | 0.00 |
| O24 | 1 | 0.048 0.351 0.623 | 6 | 7.411 | -1.411 | 10.84 | 1.37 | 0.00 |
| O25 | 1 | 0.955 0.650 0.372 | 6 | 7.413 | -1.413 | 10.85 | 1.37 | 0.00 |
| O26 | 1 | 0.925 0.922 0.617 | 6 | 7.156 | -1.156 | 10.57 | 1.36 | 0.00 |
| O27 | 1 | 0.780 0.949 0.357 | 6 | 7.487 | -1.487 | 12.10 | 1.42 | 0.00 |
| O28 | 1 | 0.559 0.088 0.895 | 6 | 7.200 | -1.200 | 11.71 | 1.41 | +0.05 |
| O29 | 1 | 0.562 0.824 0.633 | 6 | 7.115 | -1.115 | 11.13 | 1.39 | +0.07 |
| O30 | 1 | 0.409 0.889 0.405 | 6 | 7.248 | -1.248 | 10.76 | 1.37 | +0.02 |
| O31 | 1 | 0.238 0.735 0.648 | 6 | 7.068 | -1.068 | 9.40 | 1.31 | -0.01 |
| O32 | 1 | 0.236 0.982 0.906 | 6 | 7.383 | -1.383 | 9.69 | 1.32 | +0.01 |
| O33 | 1 | 0.222 0.054 0.639 | 6 | 7.487 | -1.487 | 12.17 | 1.43 | 0.00 |
| O34 | 1 | 0.760 0.024 0.093 | 6 | 7.417 | -1.417 | 10.13 | 1.34 | 0.00 |
| O35 | 1 | 0.780 0.251 0.661 | 6 | 7.491 | -1.491 | 12.28 | 1.43 | 0.00 |
| O36 | 1 | 0.759 0.270 0.348 | 6 | 7.131 | -1.131 | 9.89 | 1.33 | -0.03 |

For an error bar the charges were found again in r²SCAN+U with lighter settings: 500 eV, a 1×1×1 mesh, a grid of 120×128×128 points and no rVV10.

```
* Integrated atomic properties
# Integrable properties 1 to 4
# Id   cp   ncp   Name  Z   mult     Volume            Pop             Lap          electrons
  1    1    1      O    8   --   7.00046916E+01  9.16865578E+00  3.21701064E-01  7.15512465E+00
  2    2    2      O    8   --   7.51424788E+01  9.22917610E+00 -1.19681153E+00  7.11693664E+00
  3    3    3      O    8   --   7.82889363E+01  9.19737488E+00  6.79464182E-01  7.20336147E+00
  4    4    4      O    8   --   6.04762851E+01  8.94221866E+00 -2.18280966E+00  6.99306823E+00
  5    5    5      O    8   --   7.95434540E+01  9.42976169E+00 -4.05180060E+00  7.45002783E+00
  6    6    6      O    8   --   7.32029541E+01  9.38579099E+00 -3.62181484E-01  7.41262480E+00
  7    7    7      O    8   --   7.31544815E+01  9.37797590E+00 -3.00826085E+00  7.40989394E+00
  8    8    8      O    8   --   6.05836271E+01  8.95694934E+00 -2.67994638E+00  6.99586367E+00
  9    9    9      O    8   --   8.01950173E+01  9.41473236E+00  2.26063409E-01  7.44410517E+00
  10   10   10     O    8   --   7.85523810E+01  9.17644979E+00  4.90944639E-01  7.20298877E+00
  11   11   11     O    8   --   8.21886622E+01  9.23725814E+00 -1.71009376E-01  7.26913560E+00
  12   12   12     O    8   --   7.12329231E+01  9.12739063E+00  1.11615939E-01  7.16894361E+00
  13   13   13     O    8   --   6.65409097E+01  9.19580510E+00  1.17747857E+00  7.08498921E+00
  14   14   14     O    8   --   6.78675434E+01  9.46804554E+00 -3.32236066E+00  7.41870035E+00
  15   15   15     O    8   --   7.98533579E+01  9.40468253E+00 -3.52046523E-01  7.44401172E+00
  16   16   16     O    8   --   6.48171635E+01  9.44158623E+00 -6.42351434E-01  7.38663698E+00
  17   17   17     O    8   --   7.97862436E+01  9.47890537E+00 -5.16423361E-01  7.44984129E+00
  18   18   18     O    8   --   6.31867356E+01  9.00696069E+00  1.99138681E+00  7.02559658E+00
  19   19   19     O    8   --   7.34690820E+01  9.38430355E+00 -3.79279379E-01  7.25238354E+00
  20   20   20     O    8   --   8.20719621E+01  9.23279868E+00  6.65221855E-01  7.27154250E+00
  21   21   21     O    8   --   7.91162916E+01  9.18835922E+00  1.05729032E+00  7.19992002E+00
  22   22   22     O    8   --   7.14980513E+01  9.12100673E+00 -1.00301631E+00  7.15994808E+00
  23   23   23     O    8   --   8.31526036E+01  9.46336135E+00 -4.52867491E-01  7.48830467E+00
  24   24   24     O    8   --   7.31783622E+01  9.40933816E+00  2.16431131E+00  7.40936218E+00
  25   25   25     O    8   --   7.32361870E+01  9.38359741E+00 -5.74294582E-01  7.41107379E+00
  26   26   26     O    8   --   7.13337161E+01  9.40982705E+00 -2.10070344E+00  7.15647712E+00
  27   27   27     O    8   --   8.15910448E+01  9.45050934E+00 -4.79674902E-01  7.48391683E+00
  28   28   28     O    8   --   7.89344085E+01  9.16618618E+00  2.06527473E+00  7.20084001E+00
  29   29   29     O    8   --   7.50914213E+01  9.09010721E+00 -2.58843307E-01  7.11587246E+00
  30   30   30     O    8   --   7.25118353E+01  9.34369391E+00 -2.71171102E-01  7.24768284E+00
  31   31   31     O    8   --   6.34492015E+01  9.08919093E+00 -2.47940476E-01  7.07061221E+00
  32   32   32     O    8   --   6.54179373E+01  9.42218638E+00 -1.57034072E+00  7.38602910E+00
  33   33   33     O    8   --   8.20163304E+01  9.49273798E+00 -9.14960418E-01  7.48381560E+00
  34   34   34     O    8   --   6.83589301E+01  9.52598763E+00 -1.09413987E-01  7.41915033E+00
  35   35   35     O    8   --   8.28605599E+01  9.46601191E+00 -8.44162432E-01  7.48837965E+00
  36   36   36     O    8   --   6.67339163E+01  9.08712775E+00 -1.99638515E-01  7.13187766E+00
  37   37   37     P    15  --   1.90522952E+01  1.11464288E+01  1.71819361E+00  1.26620057E+00
  38   38   38     P    15  --   1.90426395E+01  1.15794971E+01  6.06846829E-01  1.26580285E+00
  39   39   39     P    15  --   1.89940757E+01  1.09880072E+01  5.96855888E-01  1.26459280E+00
  40   40   40     P    15  --   1.90284803E+01  1.11952722E+01  1.22607265E+00  1.26639980E+00
  41   41   41     Cr   24  --   5.52571572E+01  2.22894243E+01 -2.99840593E+00  1.20822026E+01
  42   42   42     Cr   24  --   5.15669470E+01  2.14102004E+01  1.89782206E-01  1.20608375E+01
  43   43   43     Cr   24  --   5.16334184E+01  2.50434123E+01  4.58920980E-01  1.20613208E+01
  44   44   44     Cr   24  --   5.48198442E+01  2.11738385E+01 -8.06202071E-01  1.20831237E+01
  45   45   45     Ga   31  --   4.89557332E+01  2.88303812E+01  1.31667383E+00  1.09982782E+01
  46   46   46     Ga   31  --   4.99984215E+01  3.37877755E+01 -9.30249206E-01  1.10101986E+01
  47   47   47     Ga   31  --   4.93016140E+01  2.76309577E+01  3.85493163E-02  1.10024041E+01
  48   48   48     Ga   31  --   4.98788697E+01  2.76962626E+01  8.68084726E-02  1.10095752E+01
  49   49   49     Ru   44  --   9.00487444E+01  4.12494846E+01  8.28712637E-01  1.48692197E+01
  50   50   50     Ru   44  --   7.88774657E+01  4.09347486E+01 -2.40655123E-01  1.44642010E+01
  51   51   51     Ru   44  --   7.86179575E+01  4.08390353E+01  3.32741652E-01  1.44539488E+01
  52   52   52     Ru   44  --   8.98946981E+01  4.20705948E+01  3.59148803E+00  1.48660896E+01
  53   53   53     Ru   44  --   8.34814044E+01  4.12199434E+01  6.26261225E-01  1.44318791E+01
  54   54   54     Ru   44  --   8.94638216E+01  4.12643689E+01  1.08829887E+00  1.48506241E+01
  55   55   55     Ru   44  --   8.97922268E+01  4.11691553E+01  4.08959126E+00  1.48532589E+01
  56   56   56     Ru   44  --   8.33385059E+01  4.07255047E+01  2.50023822E-01  1.44355045E+01
  57   57   57     Ru   44  --   9.03405785E+01  4.11142575E+01 -4.53712749E-01  1.48384076E+01
  58   58   58     Ru   44  --   9.03374309E+01  4.11389265E+01  1.17625848E+00  1.48431678E+01
  59   59   59     Ru   44  --   9.08910059E+01  4.35006305E+01  8.95553466E-01  1.48585199E+01
  60   60   60     Ru   44  --   9.03536373E+01  4.51543484E+01  3.25314796E+00  1.48552045E+01
------------------------------------------------------------------------------------------------
  Sum                            4.18160666E+03  1.08751851E+03 -2.83657542E-11  5.36000001E+02
```

critic2 took 5.8 s, reading the grids included, with 16 threads (AMD EPYC).

Then they were found with those settings in the hybrid HSE06, with no U.

```
       N       E                     dE             d eps       ncg     rms          rms(c)
DAV:   1    -0.556137439685E+03   -0.55614E+03   -0.85266E+00  2192   0.164E+01    0.314E+00
DAV:   2    -0.556246109361E+03   -0.10867E+00   -0.85394E-01  2288   0.506E+00    0.315E+00
DAV:   3    -0.556221313171E+03    0.24796E-01   -0.13022E-01  2304   0.153E+00    0.280E+00
DAV:   4    -0.556214482751E+03    0.68304E-02   -0.36527E-02  2352   0.798E-01    0.224E+00
DAV:   5    -0.556213169273E+03    0.13135E-02   -0.63998E-03  1440   0.413E-01    0.172E+00
DAV:   6    -0.556212901022E+03    0.26825E-03   -0.34514E-03  1024   0.320E-01    0.131E+00
DAV:   7    -0.556213033633E+03   -0.13261E-03   -0.23455E-03   848   0.312E-01    0.100E+00
DAV:   8    -0.556213220480E+03   -0.18685E-03   -0.11795E-03   736   0.287E-01    0.765E-01
DAV:   9    -0.556213429935E+03   -0.20946E-03   -0.11069E-03   736   0.309E-01    0.588E-01
DAV:  10    -0.556213676202E+03   -0.24627E-03   -0.14267E-03   848   0.287E-01    0.462E-01
DAV:  11    -0.556213913472E+03   -0.23727E-03   -0.11502E-03   768   0.291E-01    0.364E-01
DAV:  12    -0.556214121546E+03   -0.20807E-03   -0.90836E-04   736   0.255E-01    0.294E-01
DAV:  13    -0.556214323313E+03   -0.20177E-03   -0.10256E-03   832   0.261E-01    0.242E-01
DAV:  14    -0.556214492281E+03   -0.16897E-03   -0.72232E-04   736   0.228E-01
   1 F= -.55621449E+03 E0= -.55621449E+03  d E =-.337401E-16  mag=    22.0000
```

```
* Integrated atomic properties
# Integrable properties 1 to 4
# Id   cp   ncp   Name  Z   mult     Volume            Pop             Lap          electrons
  1    1    1      O    8   --   7.01422167E+01  9.17971033E+00  3.92222093E-01  7.16600305E+00
  2    2    2      O    8   --   7.53780931E+01  9.24594601E+00 -1.21397974E+00  7.13373969E+00
  3    3    3      O    8   --   7.84258489E+01  9.20866219E+00  6.23142875E-01  7.21438660E+00
  4    4    4      O    8   --   6.04895985E+01  8.95273794E+00 -2.09429969E+00  7.00342155E+00
  5    5    5      O    8   --   7.95537330E+01  9.42890276E+00 -4.15263495E+00  7.44926958E+00
  6    6    6      O    8   --   7.31925849E+01  9.38654773E+00 -3.45076475E-01  7.41342796E+00
  7    7    7      O    8   --   7.31377306E+01  9.37908836E+00 -2.94266550E+00  7.41095707E+00
  8    8    8      O    8   --   6.06008359E+01  8.96772264E+00 -2.70705962E+00  7.00649428E+00
  9    9    9      O    8   --   8.02156787E+01  9.41392518E+00  1.84942337E-01  7.44339103E+00
  10   10   10     O    8   --   7.86688765E+01  9.18743639E+00  5.01031956E-01  7.21391110E+00
  11   11   11     O    8   --   8.22113267E+01  9.24345035E+00 -2.54618230E-01  7.27529449E+00
  12   12   12     O    8   --   7.13604076E+01  9.13754468E+00  6.91610918E-02  7.17894476E+00
  13   13   13     O    8   --   6.64992206E+01  9.20409713E+00  1.17317879E+00  7.09320444E+00
  14   14   14     O    8   --   6.77724055E+01  9.46750565E+00 -3.12978373E+00  7.41817058E+00
  15   15   15     O    8   --   7.98752951E+01  9.40390715E+00 -2.83621270E-01  7.44336611E+00
  16   16   16     O    8   --   6.47663204E+01  9.44319315E+00 -6.21867890E-01  7.38818206E+00
  17   17   17     O    8   --   7.98076950E+01  9.47791843E+00 -5.35954601E-01  7.44900559E+00
  18   18   18     O    8   --   6.32124508E+01  9.01976574E+00  1.86024393E+00  7.03815747E+00
  19   19   19     O    8   --   7.34914057E+01  9.38709501E+00 -3.56594759E-01  7.25519098E+00
  20   20   20     O    8   --   8.21086000E+01  9.23885635E+00  6.54237501E-01  7.27752342E+00
  21   21   21     O    8   --   7.92491132E+01  9.19960637E+00  9.75414271E-01  7.21111243E+00
  22   22   22     O    8   --   7.14060197E+01  9.12590433E+00 -9.47372600E-01  7.16471977E+00
  23   23   23     O    8   --   8.31645306E+01  9.46164018E+00 -3.79040432E-01  7.48671822E+00
  24   24   24     O    8   --   7.31633090E+01  9.41042671E+00  2.21364117E+00  7.41045003E+00
  25   25   25     O    8   --   7.32282179E+01  9.38445536E+00 -5.19123247E-01  7.41194949E+00
  26   26   26     O    8   --   7.12474754E+01  9.41461333E+00 -2.10943577E+00  7.16128125E+00
  27   27   27     O    8   --   8.15850449E+01  9.44860246E+00 -4.26075109E-01  7.48210843E+00
  28   28   28     O    8   --   7.90749713E+01  9.17769262E+00  1.98773459E+00  7.21214386E+00
  29   29   29     O    8   --   7.53443913E+01  9.10689054E+00 -2.80352137E-01  7.13260226E+00
  30   30   30     O    8   --   7.25288354E+01  9.34628320E+00 -2.53755142E-01  7.25025905E+00
  31   31   31     O    8   --   6.33881239E+01  9.09673773E+00 -2.33745370E-01  7.07785963E+00
  32   32   32     O    8   --   6.53642791E+01  9.42379573E+00 -1.49927376E+00  7.38757385E+00
  33   33   33     O    8   --   8.20138009E+01  9.49095619E+00 -9.16637202E-01  7.48212469E+00
  34   34   34     O    8   --   6.82658193E+01  9.52549789E+00 -6.49380804E-02  7.41868066E+00
  35   35   35     O    8   --   8.28533224E+01  9.46424928E+00 -7.67904909E-01  7.48670498E+00
  36   36   36     O    8   --   6.66014326E+01  9.08980124E+00 -3.02347341E-01  7.13440857E+00
  37   37   37     P    15  --   1.91247974E+01  1.11575347E+01  1.67984817E+00  1.27712542E+00
  38   38   38     P    15  --   1.91193866E+01  1.15908222E+01  5.62299594E-01  1.27694180E+00
  39   39   39     P    15  --   1.90710461E+01  1.09993181E+01  5.67881462E-01  1.27571792E+00
  40   40   40     P    15  --   1.91003553E+01  1.12063451E+01  1.20514097E+00  1.27729874E+00
  41   41   41     Cr   24  --   5.55691559E+01  2.22942190E+01 -2.78842224E+00  1.20868002E+01
  42   42   42     Cr   24  --   5.18597863E+01  2.14143139E+01  1.80566997E-01  1.20649150E+01
  43   43   43     Cr   24  --   5.19354731E+01  2.50482007E+01  4.12519507E-01  1.20659818E+01
  44   44   44     Cr   24  --   5.51365657E+01  2.11786161E+01 -8.54226600E-01  1.20879325E+01
  45   45   45     Ga   31  --   4.84726115E+01  2.88122675E+01  1.37304402E+00  1.09805363E+01
  46   46   46     Ga   31  --   4.95117062E+01  3.37689248E+01 -9.05736918E-01  1.09918490E+01
  47   47   47     Ga   31  --   4.88006465E+01  2.76122802E+01  4.43968091E-02  1.09841779E+01
  48   48   48     Ga   31  --   4.94177062E+01  2.76790351E+01  9.06700982E-02  1.09926892E+01
  49   49   49     Ru   44  --   9.00350447E+01  4.12378762E+01  7.60283255E-01  1.48575946E+01
  50   50   50     Ru   44  --   7.88817184E+01  4.09175989E+01 -2.57367163E-01  1.44472786E+01
  51   51   51     Ru   44  --   7.85957766E+01  4.08192730E+01  3.12331435E-01  1.44342955E+01
  52   52   52     Ru   44  --   8.98908811E+01  4.20595034E+01  3.48651555E+00  1.48551736E+01
  53   53   53     Ru   44  --   8.34862461E+01  4.12086134E+01  6.09373544E-01  1.44205084E+01
  54   54   54     Ru   44  --   8.94437551E+01  4.12525802E+01  1.18029516E+00  1.48388564E+01
  55   55   55     Ru   44  --   8.97193541E+01  4.11542998E+01  3.96765409E+00  1.48382624E+01
  56   56   56     Ru   44  --   8.33386680E+01  4.07139401E+01  3.33628765E-01  1.44238034E+01
  57   57   57     Ru   44  --   9.02929536E+01  4.11005401E+01 -4.32975771E-01  1.48248165E+01
  58   58   58     Ru   44  --   9.02384585E+01  4.11224329E+01  1.12228601E+00  1.48266286E+01
  59   59   59     Ru   44  --   9.08457182E+01  4.34869412E+01  1.04700563E+00  1.48450536E+01
  60   60   60     Ru   44  --   9.03298378E+01  4.51418919E+01  3.00619459E+00  1.48430252E+01
------------------------------------------------------------------------------------------------
  Sum                            4.18160666E+03  1.08751853E+03 -6.55209220E-12  5.36000001E+02
```

The error bar is the root of the sum of the squares of the two changes in each element's mean. It covers the settings and the choice between these two functionals, and not the choice of how to divide space.

| Element | First run (e) | Lighter settings (e) | HSE06 (e) | ± |
| --- | --- | --- | --- | --- |
| Cr | +1.925 | +1.928 | +1.924 | 0.005 |
| Ga | +1.998 | +1.995 | +2.013 | 0.018 |
| P | +3.750 | +3.734 | +3.723 | 0.019 |
| Ru | +1.275 | +1.282 | +1.295 | 0.015 |
| O | -1.277 | -1.278 | -1.283 | 0.005 |

Hirshfeld's rule divides space otherwise. It shares the density at each point among the atoms in proportion to their free, neutral densities, and usually gives smaller charges. Here it was applied to the smooth valence density of the first run.

```
* Integrated atomic properties
# Integrable properties 1 to 4
# Id   cp   ncp   Name  Z   mult     Volume            Pop             Lap          electrons
  1    1    1      O    8   --   4.69627540E+01  8.29524618E+00 -2.01864143E+00  6.29603375E+00
  2    2    2      O    8   --   5.07342354E+01  8.31736415E+00 -2.11678908E+00  6.32584231E+00
  3    3    3      O    8   --   5.15036197E+01  8.36274877E+00 -2.21005262E+00  6.35837042E+00
  4    4    4      O    8   --   4.44040578E+01  8.24014601E+00 -2.03083825E+00  6.25261322E+00
  5    5    5      O    8   --   4.91683592E+01  8.25988080E+00 -2.65876925E+00  6.22247709E+00
  6    6    6      O    8   --   4.79339908E+01  8.22697571E+00 -2.59142573E+00  6.22134081E+00
  7    7    7      O    8   --   4.78702527E+01  8.22333347E+00 -2.59659018E+00  6.22014243E+00
  8    8    8      O    8   --   4.43981062E+01  8.25020520E+00 -2.03838859E+00  6.25305496E+00
  9    9    9      O    8   --   4.98883209E+01  8.26000384E+00 -2.64290786E+00  6.22554311E+00
  10   10   10     O    8   --   5.16301874E+01  8.45089213E+00 -2.19133890E+00  6.36243827E+00
  11   11   11     O    8   --   5.25132547E+01  8.39015474E+00 -2.24074736E+00  6.38846014E+00
  12   12   12     O    8   --   4.74659695E+01  8.29435662E+00 -2.03355021E+00  6.29945196E+00
  13   13   13     O    8   --   4.69494517E+01  8.28734918E+00 -2.13504892E+00  6.29755815E+00
  14   14   14     O    8   --   4.40917082E+01  8.21495706E+00 -2.72016799E+00  6.21544506E+00
  15   15   15     O    8   --   4.97277118E+01  8.25608376E+00 -2.64810861E+00  6.22577398E+00
  16   16   16     O    8   --   4.28131247E+01  8.19658393E+00 -2.70466786E+00  6.19933431E+00
  17   17   17     O    8   --   4.92694580E+01  8.22058718E+00 -2.65629444E+00  6.22282845E+00
  18   18   18     O    8   --   4.56737930E+01  8.26852246E+00 -2.09927716E+00  6.26300510E+00
  19   19   19     O    8   --   4.80653448E+01  8.35170923E+00 -2.04176185E+00  6.34617878E+00
  20   20   20     O    8   --   5.23853344E+01  8.42206920E+00 -2.25404435E+00  6.38828607E+00
  21   21   21     O    8   --   5.19138975E+01  8.35397037E+00 -2.17567918E+00  6.36288292E+00
  22   22   22     O    8   --   4.86047733E+01  8.34877866E+00 -2.17284959E+00  6.33778375E+00
  23   23   23     O    8   --   5.06108131E+01  8.24518478E+00 -2.68167940E+00  6.24485048E+00
  24   24   24     O    8   --   4.78698846E+01  8.23211895E+00 -2.59674871E+00  6.22103328E+00
  25   25   25     O    8   --   4.79303478E+01  8.22631772E+00 -2.59221420E+00  6.22204804E+00
  26   26   26     O    8   --   4.86133674E+01  8.32034737E+00 -2.16567488E+00  6.33738986E+00
  27   27   27     O    8   --   5.01582087E+01  8.27078052E+00 -2.70354223E+00  6.24095351E+00
  28   28   28     O    8   --   5.18338984E+01  8.36189303E+00 -2.19340976E+00  6.36010600E+00
  29   29   29     O    8   --   5.07013107E+01  8.32690959E+00 -2.12516174E+00  6.32462570E+00
  30   30   30     O    8   --   4.76298193E+01  8.36561570E+00 -2.03131660E+00  6.34757575E+00
  31   31   31     O    8   --   4.53677372E+01  8.26838237E+00 -2.11279042E+00  6.28756516E+00
  32   32   32     O    8   --   4.31262750E+01  8.26970638E+00 -2.70484038E+00  6.19789191E+00
  33   33   33     O    8   --   5.03442186E+01  8.25178934E+00 -2.69783530E+00  6.24085755E+00
  34   34   34     O    8   --   4.43528833E+01  8.22755555E+00 -2.72015003E+00  6.21440785E+00
  35   35   35     O    8   --   5.04800387E+01  8.26379948E+00 -2.68555873E+00  6.24399215E+00
  36   36   36     O    8   --   4.66182801E+01  8.31327020E+00 -2.14484995E+00  6.32305317E+00
  37   37   37     P    15  --   8.27595610E+01  1.44646515E+01  6.03135737E+00  4.59083290E+00
  38   38   38     P    15  --   8.28618286E+01  1.45317716E+01  6.01891891E+00  4.59138067E+00
  39   39   39     P    15  --   8.24646427E+01  1.43186385E+01  6.01201751E+00  4.58910434E+00
  40   40   40     P    15  --   8.23930721E+01  1.43299489E+01  6.02346818E+00  4.58839626E+00
  41   41   41     Cr   24  --   9.73605702E+01  2.29078131E+01  3.59261632E+00  1.34234890E+01
  42   42   42     Cr   24  --   9.28365835E+01  2.27386764E+01  3.58665220E+00  1.34020750E+01
  43   43   43     Cr   24  --   9.29729863E+01  2.35966182E+01  3.55589684E+00  1.34017774E+01
  44   44   44     Cr   24  --   9.64383527E+01  2.30993655E+01  3.57960492E+00  1.34268300E+01
  45   45   45     Ga   31  --   9.90051748E+01  3.07322006E+01  3.84889841E+00  1.25569587E+01
  46   46   46     Ga   31  --   9.95591139E+01  3.24161588E+01  3.84834911E+00  1.25542352E+01
  47   47   47     Ga   31  --   9.93125224E+01  2.94049403E+01  3.85453453E+00  1.25554407E+01
  48   48   48     Ga   31  --   9.90490891E+01  3.00081393E+01  3.80616072E+00  1.25560695E+01
  49   49   49     Ru   44  --   1.10955476E+02  4.67130111E+01  2.38513427E+00  1.56852063E+01
  50   50   50     Ru   44  --   1.07441237E+02  4.20812381E+01  3.01028373E+00  1.55617378E+01
  51   51   51     Ru   44  --   1.07190480E+02  4.37469437E+01  3.03025974E+00  1.55587197E+01
  52   52   52     Ru   44  --   1.11345208E+02  4.25758475E+01  2.37038098E+00  1.56834103E+01
  53   53   53     Ru   44  --   1.13068984E+02  4.20920855E+01  3.11371469E+00  1.55678884E+01
  54   54   54     Ru   44  --   1.10741976E+02  4.25834648E+01  2.41549347E+00  1.56801884E+01
  55   55   55     Ru   44  --   1.11157740E+02  4.22895621E+01  2.41010942E+00  1.56757592E+01
  56   56   56     Ru   44  --   1.12473767E+02  4.19725612E+01  3.09502874E+00  1.55694219E+01
  57   57   57     Ru   44  --   1.12707268E+02  4.24711943E+01  2.40444198E+00  1.56698297E+01
  58   58   58     Ru   44  --   1.12497620E+02  4.23326273E+01  2.40191272E+00  1.56682488E+01
  59   59   59     Ru   44  --   1.12821747E+02  4.21545064E+01  2.37312329E+00  1.56749745E+01
  60   60   60     Ru   44  --   1.12586871E+02  4.29636104E+01  2.36535370E+00  1.56768287E+01
------------------------------------------------------------------------------------------------
  Sum                            4.18160666E+03  1.08496116E+03 -5.41212408E-10  5.35999999E+02
```

critic2 took 36.7 s, reading the grids included, with 16 threads (AMD EPYC).

| Element | Valence | Mean N | Hirshfeld charge (e) | Bader charge (e) |
| --- | --- | --- | --- | --- |
| Cr | 14 | 13.414 | +0.586 | +1.925 |
| Ga | 13 | 12.556 | +0.444 | +1.998 |
| P | 5 | 4.590 | +0.410 | +3.750 |
| Ru | 16 | 15.639 | +0.361 | +1.275 |
| O | 6 | 6.280 | -0.280 | -1.277 |

The nominal charges are oxidation states that were assumed with the composition, and not calculated, so they need not be this structure's. Against them the mean Bader charges are Cr +1.93 for +3 (64%), Ga +2.00 for +3 (67%), P +3.75 for +3 (125%), Ru +1.27 for +3 (42%) and O -1.28 for -2 (64%).

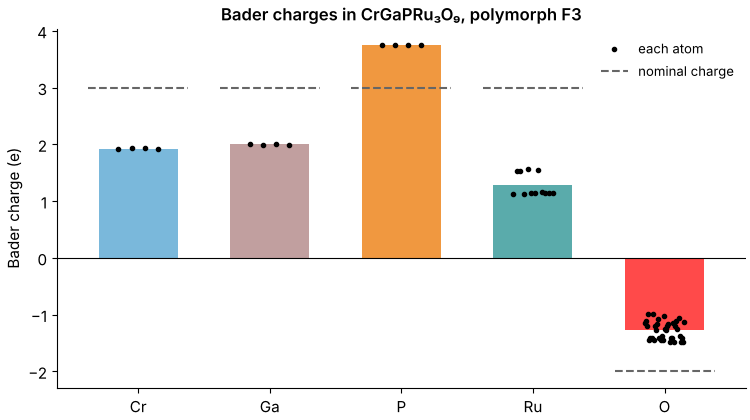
The Bader charge of each atom (dots) and each element's mean (bars), with the assumed nominal charges (dashed).

Neighbours are pairs with no third atom in the sphere that they span, and within 1.2 times either atom's nearest distance, with each distance scaled by the two covalent radii. A contact with under a fifth of the density of the densest one between the same elements is left out, as is one whose line dips twice. Along each pair's straight line the density of all electrons was interpolated, and its least value found. That lies close to the bond critical point of an unbent bond. It is low where closed shells touch, and higher where electrons are shared. Its place divides the distance into two radii.

| Pair | Distance (Å) | In the cell | Least density (e/Å³) | First radius (Å) | Second radius (Å) |
| --- | --- | --- | --- | --- | --- |
| P1–O9 | 1.517 | 1 | 1.580 | 0.62 | 0.90 |
| P1–O35 | 1.520 | 1 | 1.566 | 0.62 | 0.90 |
| P2–O23 | 1.520 | 1 | 1.567 | 0.62 | 0.90 |
| P2–O15 | 1.520 | 1 | 1.570 | 0.61 | 0.91 |
| P3–O17 | 1.520 | 1 | 1.573 | 0.61 | 0.91 |
| P4–O5 | 1.520 | 1 | 1.573 | 0.62 | 0.90 |
| P4–O33 | 1.521 | 1 | 1.562 | 0.62 | 0.90 |
| P3–O27 | 1.524 | 1 | 1.553 | 0.61 | 0.91 |
| P3–O6 | 1.534 | 1 | 1.540 | 0.61 | 0.92 |
| P2–O25 | 1.536 | 1 | 1.533 | 0.61 | 0.92 |
| P4–O7 | 1.537 | 1 | 1.531 | 0.61 | 0.92 |
| P1–O24 | 1.538 | 1 | 1.527 | 0.62 | 0.92 |
| P3–O34 | 1.574 | 1 | 1.398 | 0.63 | 0.94 |
| P2–O14 | 1.575 | 1 | 1.393 | 0.63 | 0.94 |
| P1–O16 | 1.577 | 1 | 1.391 | 0.63 | 0.95 |
| P4–O32 | 1.577 | 1 | 1.393 | 0.63 | 0.95 |
| Ga4–O30 | 1.779 | 1 | 0.963 | 0.85 | 0.93 |
| Ga4–O19 | 1.782 | 1 | 0.957 | 0.87 | 0.91 |
| Ga3–O30 | 1.786 | 1 | 0.943 | 0.86 | 0.93 |
| Ga1–O19 | 1.790 | 1 | 0.935 | 0.86 | 0.93 |
| Ga2–O1 | 1.797 | 1 | 0.925 | 0.86 | 0.93 |
| Ga2–O12 | 1.798 | 1 | 0.923 | 0.86 | 0.93 |
| Ga3–O1 | 1.802 | 1 | 0.914 | 0.86 | 0.94 |
| Ga1–O12 | 1.804 | 1 | 0.910 | 0.87 | 0.94 |
| Ga2–O11 | 1.975 | 1 | 0.619 | 0.95 | 1.03 |
| Ga4–O20 | 1.983 | 1 | 0.608 | 0.95 | 1.03 |
| Ga3–O10 | 1.993 | 1 | 0.596 | 0.96 | 1.04 |
| Ga1–O28 | 1.994 | 1 | 0.593 | 0.96 | 1.04 |
| Ga3–O21 | 1.996 | 1 | 0.591 | 0.96 | 1.04 |
| Ga1–O3 | 1.999 | 1 | 0.587 | 0.96 | 1.04 |
| Ga2–O2 | 2.025 | 1 | 0.553 | 0.97 | 1.05 |
| Ga4–O29 | 2.040 | 1 | 0.533 | 0.98 | 1.06 |
| Ru12–Ru6 | 2.369 | 1 | 0.778 | 1.18 | 1.18 |
| Ru4–Ru9 | 2.371 | 1 | 0.774 | 1.19 | 1.19 |
| Ru11–Ru7 | 2.373 | 1 | 0.771 | 1.19 | 1.19 |
| Ru1–Ru10 | 2.375 | 1 | 0.768 | 1.19 | 1.19 |
| Ru2–Ru3 | 2.605 | 1 | 0.444 | 1.30 | 1.30 |
| Ru3–O1 | 1.926 | 1 | 0.914 | 1.00 | 0.92 |
| Ru2–O12 | 1.939 | 1 | 0.883 | 1.01 | 0.93 |
| Ru8–O31 | 1.991 | 1 | 0.780 | 1.02 | 0.98 |
| Ru4–O8 | 1.999 | 1 | 0.764 | 1.02 | 0.98 |
| Ru7–O4 | 2.002 | 1 | 0.761 | 1.02 | 0.98 |
| Ru6–O8 | 2.003 | 1 | 0.755 | 1.02 | 0.98 |
| Ru1–O4 | 2.006 | 1 | 0.749 | 1.02 | 0.98 |
| Ru5–O18 | 2.009 | 1 | 0.744 | 1.02 | 0.98 |
| Ru3–O4 | 2.014 | 1 | 0.739 | 1.03 | 0.99 |
| Ru2–O8 | 2.019 | 1 | 0.727 | 1.03 | 0.99 |
| Ru8–O29 | 2.024 | 1 | 0.747 | 1.03 | 0.99 |
| Ru5–O2 | 2.033 | 1 | 0.728 | 1.04 | 1.00 |
| Ru3–O8 | 2.036 | 1 | 0.688 | 1.04 | 1.00 |
| Ru2–O4 | 2.040 | 1 | 0.677 | 1.04 | 1.00 |
| Ru7–O31 | 2.060 | 1 | 0.668 | 1.05 | 1.01 |
| Ru10–O18 | 2.062 | 1 | 0.661 | 1.05 | 1.01 |
| Ru10–O26 | 2.069 | 1 | 0.641 | 1.06 | 1.01 |
| Ru12–O13 | 2.069 | 1 | 0.645 | 1.06 | 1.01 |
| Ru12–O22 | 2.069 | 1 | 0.636 | 1.06 | 1.01 |
| Ru4–O36 | 2.072 | 1 | 0.640 | 1.06 | 1.02 |
| Ru9–O22 | 2.072 | 1 | 0.633 | 1.06 | 1.02 |
| Ru11–O26 | 2.072 | 1 | 0.634 | 1.06 | 1.02 |
| Ru9–O13 | 2.073 | 1 | 0.640 | 1.06 | 1.02 |
| Ru11–O18 | 2.077 | 1 | 0.627 | 1.06 | 1.02 |
| Ru1–O31 | 2.079 | 1 | 0.623 | 1.06 | 1.02 |
| Ru6–O36 | 2.080 | 1 | 0.629 | 1.06 | 1.02 |
| Ru3–O18 | 2.096 | 1 | 0.608 | 1.07 | 1.03 |
| Ru2–O13 | 2.099 | 1 | 0.601 | 1.07 | 1.03 |
| Ru8–O16 | 2.105 | 1 | 0.532 | 1.07 | 1.03 |
| Ru5–O28 | 2.109 | 1 | 0.597 | 1.08 | 1.03 |
| Ru8–O3 | 2.114 | 1 | 0.588 | 1.08 | 1.04 |
| Ru5–O32 | 2.120 | 1 | 0.511 | 1.08 | 1.04 |
| Ru2–O15 | 2.123 | 1 | 0.515 | 1.08 | 1.04 |
| Ru5–O21 | 2.123 | 1 | 0.571 | 1.08 | 1.04 |
| Ru2–O5 | 2.126 | 1 | 0.510 | 1.08 | 1.04 |
| Ru3–O9 | 2.126 | 1 | 0.511 | 1.08 | 1.04 |
| Ru6–O16 | 2.126 | 1 | 0.525 | 1.08 | 1.04 |
| Ru3–O17 | 2.129 | 1 | 0.508 | 1.09 | 1.04 |
| Ru8–O10 | 2.139 | 1 | 0.546 | 1.07 | 1.07 |
| Ru9–O32 | 2.139 | 1 | 0.507 | 1.09 | 1.05 |
| Ru8–O2 | 2.142 | 1 | 0.540 | 1.07 | 1.07 |
| Ru9–O6 | 2.143 | 1 | 0.500 | 1.09 | 1.05 |
| Ru11–O7 | 2.143 | 1 | 0.498 | 1.09 | 1.05 |
| Ru5–O29 | 2.144 | 1 | 0.542 | 1.07 | 1.07 |
| Ru4–O34 | 2.148 | 1 | 0.497 | 1.10 | 1.05 |
| Ru1–O14 | 2.151 | 1 | 0.492 | 1.08 | 1.08 |
| Ru12–O24 | 2.151 | 1 | 0.488 | 1.10 | 1.05 |
| Ru12–O14 | 2.152 | 1 | 0.491 | 1.10 | 1.05 |
| Ru7–O32 | 2.156 | 1 | 0.489 | 1.10 | 1.06 |
| Ru10–O16 | 2.157 | 1 | 0.486 | 1.10 | 1.06 |
| Ru10–O25 | 2.158 | 1 | 0.484 | 1.10 | 1.06 |
| Ru11–O34 | 2.164 | 1 | 0.476 | 1.08 | 1.08 |
| Ru1–O24 | 2.169 | 1 | 0.464 | 1.08 | 1.08 |
| Ru6–O25 | 2.169 | 1 | 0.466 | 1.08 | 1.08 |
| Ru4–O7 | 2.177 | 1 | 0.455 | 1.09 | 1.09 |
| Ru7–O6 | 2.184 | 1 | 0.450 | 1.09 | 1.09 |
| Ru6–O10 | 2.324 | 1 | 0.383 | 1.19 | 1.14 |
| Ru1–O3 | 2.328 | 1 | 0.375 | 1.19 | 1.14 |
| Ru4–O11 | 2.346 | 1 | 0.362 | 1.20 | 1.15 |
| Ru7–O2 | 2.346 | 1 | 0.361 | 1.20 | 1.15 |
| Ru12–O20 | 2.346 | 1 | 0.364 | 1.20 | 1.15 |
| Ru10–O29 | 2.351 | 1 | 0.359 | 1.20 | 1.15 |
| Ru9–O21 | 2.353 | 1 | 0.360 | 1.20 | 1.15 |
| Ru11–O28 | 2.365 | 1 | 0.347 | 1.21 | 1.16 |
| Cr2–O30 | 1.878 | 1 | 0.777 | 0.92 | 0.96 |
| Cr3–O19 | 1.888 | 1 | 0.758 | 0.93 | 0.96 |
| Cr4–O36 | 1.954 | 1 | 0.642 | 0.94 | 1.02 |
| Cr2–O26 | 1.966 | 1 | 0.633 | 0.94 | 1.02 |
| Cr3–O22 | 1.966 | 1 | 0.635 | 0.94 | 1.02 |
| Cr2–O31 | 1.970 | 1 | 0.621 | 0.95 | 1.02 |
| Cr3–O36 | 1.972 | 1 | 0.620 | 0.95 | 1.03 |
| Cr1–O13 | 1.982 | 1 | 0.596 | 0.95 | 1.03 |
| Cr2–O23 | 2.023 | 1 | 0.488 | 0.97 | 1.05 |
| Cr3–O35 | 2.025 | 1 | 0.486 | 0.97 | 1.05 |
| Cr1–O28 | 2.031 | 1 | 0.548 | 0.97 | 1.06 |
| Cr3–O27 | 2.033 | 1 | 0.474 | 0.98 | 1.06 |
| Cr4–O20 | 2.037 | 1 | 0.538 | 0.98 | 1.06 |
| Cr1–O21 | 2.040 | 1 | 0.532 | 0.98 | 1.06 |
| Cr2–O33 | 2.040 | 1 | 0.465 | 0.98 | 1.06 |
| Cr4–O3 | 2.042 | 1 | 0.532 | 0.98 | 1.06 |
| Cr4–O10 | 2.043 | 1 | 0.526 | 0.98 | 1.06 |
| Cr1–O11 | 2.045 | 1 | 0.526 | 0.98 | 1.06 |
| Cr2–O22 | 2.063 | 1 | 0.486 | 0.99 | 1.07 |
| Cr4–O11 | 2.065 | 1 | 0.494 | 0.99 | 1.07 |
| Cr1–O20 | 2.068 | 1 | 0.492 | 0.99 | 1.08 |
| Cr3–O26 | 2.070 | 1 | 0.476 | 0.99 | 1.08 |
| Cr4–O14 | 2.078 | 1 | 0.418 | 1.00 | 1.08 |
| Cr1–O34 | 2.098 | 1 | 0.395 | 1.01 | 1.09 |

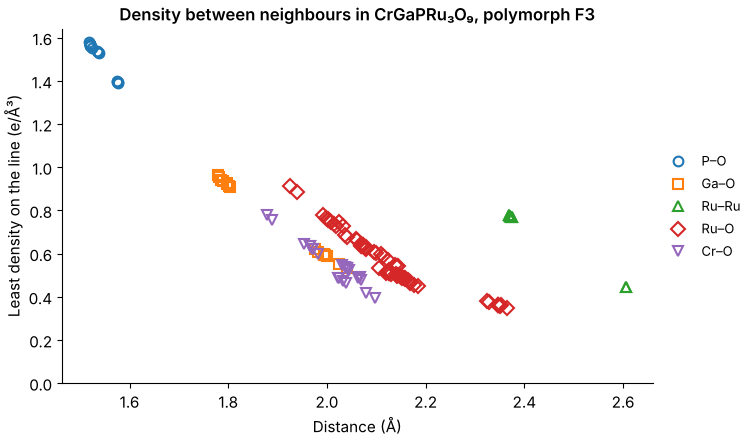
The least electron density on the straight line between each pair of neighbours, against their distance.

This is the density in e/Å³ along the densest contact of each pair of elements, against the share of the way from the first atom to the second.

| Share | P–O, 1.52 Å | Ga–O, 1.78 Å | Ru–Ru, 2.37 Å | Ru–O, 1.93 Å | Cr–O, 1.88 Å |
| --- | --- | --- | --- | --- | --- |
| 0.15 | 44.4 | 56.8 | 16.2 | 40.4 | 17.2 |
| 0.20 | 17.7 | 28.6 | 8.47 | 12.6 | 12 |
| 0.25 | 6.8 | 12.5 | 5 | 7.9 | 7.4 |
| 0.30 | 2.98 | 5.36 | 2.74 | 4.95 | 3.99 |
| 0.35 | 1.82 | 2.5 | 1.58 | 2.87 | 2.1 |
| 0.40 | 1.58 | 1.4 | 1.05 | 1.69 | 1.21 |
| 0.45 | 1.66 | 1.02 | 0.835 | 1.12 | 0.847 |
| 0.50 | 1.88 | 0.973 | 0.778 | 0.924 | 0.78 |
| 0.55 | 2.21 | 1.12 | 0.843 | 0.958 | 0.904 |
| 0.60 | 2.65 | 1.46 | 1.07 | 1.18 | 1.2 |
| 0.65 | 3.25 | 1.99 | 1.61 | 1.62 | 1.7 |
| 0.70 | 4.04 | 2.8 | 2.77 | 2.32 | 2.47 |
| 0.75 | 5.01 | 3.93 | 5.05 | 3.37 | 3.59 |
| 0.80 | 6.17 | 5.37 | 8.5 | 4.82 | 5.1 |
| 0.85 | 8.86 | 7.3 | 16.3 | 6.64 | 7.01 |

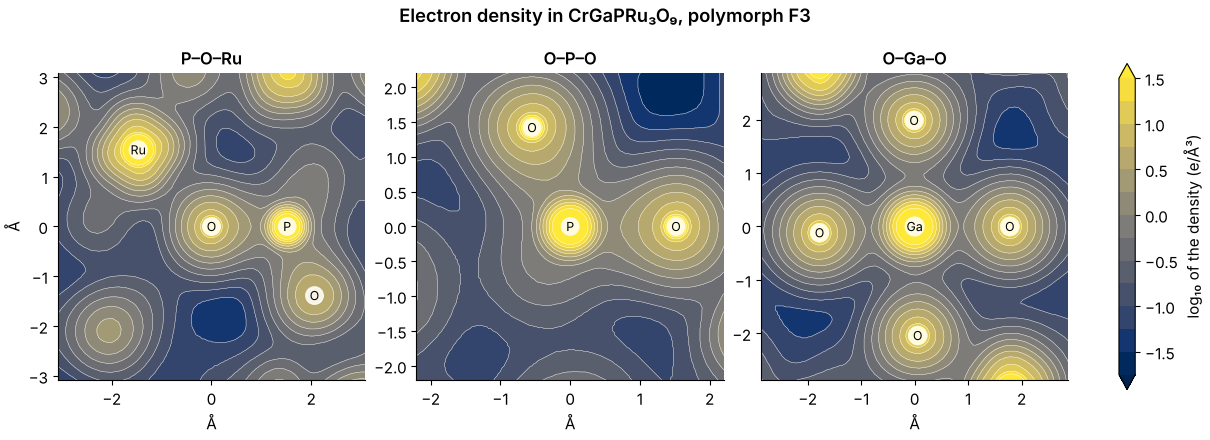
The density of all electrons in planes through P–O–Ru, O–P–O and O–Ga–O, with contours a quarter of a decade apart. Atoms within 0.35 Å of a plane are labelled.

The electron localisation function, ELF, is near 1 where electrons pair, 0.5 in a uniform gas, and near 0 between closed shells. It was found from the smooth valence orbitals, as the mean of the two spins', on a grid of 50×54×54 points, so it is only qualitative near a nucleus, and means nothing inside the cores. These are its values along the same lines.

| Share | P–O | Ga–O | Ru–Ru | Ru–O | Cr–O |
| --- | --- | --- | --- | --- | --- |
| 0.25 | 0.32 | 0.04 | 0.60 | 0.63 | 0.67 |
| 0.30 | 0.54 | 0.10 | 0.49 | 0.56 | 0.57 |
| 0.35 | 0.70 | 0.16 | 0.38 | 0.42 | 0.40 |
| 0.40 | 0.79 | 0.19 | 0.35 | 0.26 | 0.21 |
| 0.45 | 0.83 | 0.21 | 0.39 | 0.16 | 0.13 |
| 0.50 | 0.85 | 0.32 | 0.42 | 0.18 | 0.22 |
| 0.55 | 0.86 | 0.54 | 0.40 | 0.36 | 0.45 |
| 0.60 | 0.85 | 0.74 | 0.37 | 0.61 | 0.71 |
| 0.65 | 0.82 | 0.83 | 0.40 | 0.78 | 0.84 |
| 0.70 | 0.77 | 0.83 | 0.51 | 0.84 | 0.85 |
| 0.75 | 0.68 | 0.79 | 0.61 | 0.81 | 0.82 |

| Pair | Mean ELF where the density is least |
| --- | --- |
| P–O | 0.81 |
| Ga–O | 0.24 |
| Ru–Ru | 0.41 |
| Ru–O | 0.15 |
| Cr–O | 0.14 |

Its maxima above 0.6 that lie over 0.45 Å from every nucleus mark bonding pairs, lone pairs, or the closed outer shell of an anion or a cation. One this close to a heavy atom can lie inside its core. In a void with almost no density the function is unreliable. Those over 0.5 Å beyond the nearest atom's covalent radius aren't listed. This is the highest beside each site.

| Nearest site | ELF | Fractional position | Distance (Å) | Next nearest | Its distance (Å) |
| --- | --- | --- | --- | --- | --- |
| O24 | 0.89 | 0.080 0.296 0.648 | 0.56 | P1 | 1.79 |
| O25 | 0.89 | 0.900 0.704 0.352 | 0.61 | P2 | 1.94 |
| O6 | 0.89 | 0.080 0.796 0.148 | 0.59 | P3 | 1.80 |
| O7 | 0.89 | 0.900 0.204 0.852 | 0.61 | P4 | 1.94 |
| O34 | 0.88 | 0.680 0.056 0.111 | 0.61 | Cr1 | 1.49 |
| O14 | 0.88 | 0.320 0.444 0.389 | 0.63 | Cr4 | 1.45 |
| O5 | 0.88 | 0.200 0.296 0.778 | 0.59 | P4 | 1.77 |
| O15 | 0.88 | 0.220 0.611 0.093 | 0.56 | P2 | 1.87 |
| O17 | 0.88 | 0.780 0.704 0.222 | 0.62 | P3 | 1.90 |
| O9 | 0.88 | 0.800 0.389 0.889 | 0.55 | P1 | 1.76 |
| O35 | 0.88 | 0.800 0.204 0.704 | 0.58 | P1 | 1.78 |
| O23 | 0.88 | 0.220 0.796 0.278 | 0.63 | P2 | 1.83 |
| O27 | 0.88 | 0.780 0.907 0.407 | 0.58 | P3 | 1.90 |
| O32 | 0.87 | 0.320 0.963 0.889 | 0.63 | Ru5 | 1.51 |
| O33 | 0.87 | 0.200 0.093 0.593 | 0.57 | P4 | 1.87 |
| O16 | 0.87 | 0.800 0.463 0.630 | 0.66 | P1 | 0.92 |
| O31 | 0.87 | 0.240 0.778 0.593 | 0.62 | Cr2 | 1.39 |
| O19 | 0.87 | 0.620 0.056 0.630 | 0.58 | Ga4 | 1.92 |
| O36 | 0.87 | 0.780 0.222 0.389 | 0.57 | Cr3 | 1.40 |
| O28 | 0.87 | 0.540 0.111 0.963 | 0.62 | Cr1 | 1.42 |
| O4 | 0.87 | 0.100 0.574 0.796 | 0.61 | Ru1 | 1.40 |
| O30 | 0.87 | 0.380 0.944 0.370 | 0.60 | Ga4 | 1.88 |
| O26 | 0.87 | 0.880 0.981 0.593 | 0.62 | Cr3 | 1.47 |
| O3 | 0.87 | 0.460 0.389 0.537 | 0.60 | Cr4 | 1.46 |
| O22 | 0.87 | 0.000 0.093 0.407 | 0.58 | Cr3 | 1.39 |
| O13 | 0.87 | 0.320 0.204 0.130 | 0.66 | Cr1 | 1.33 |
| O18 | 0.87 | 0.800 0.741 0.778 | 0.63 | Ru10 | 1.45 |
| O8 | 0.87 | 0.900 0.352 0.130 | 0.59 | Ru4 | 1.41 |
| O10 | 0.86 | 0.540 0.519 0.370 | 0.62 | Cr4 | 1.43 |
| O12 | 0.86 | 0.360 0.444 0.870 | 0.60 | Ru2 | 1.85 |
| O29 | 0.86 | 0.540 0.870 0.593 | 0.57 | Ga4 | 1.47 |
| O21 | 0.86 | 0.460 0.981 0.130 | 0.60 | Cr1 | 1.47 |
| O2 | 0.86 | 0.460 0.630 0.907 | 0.62 | Ga2 | 1.41 |
| O20 | 0.86 | 0.480 0.222 0.352 | 0.61 | Cr4 | 1.46 |
| O11 | 0.86 | 0.540 0.352 0.204 | 0.61 | Cr4 | 1.47 |
| O1 | 0.86 | 0.620 0.574 0.130 | 0.57 | Ga3 | 1.82 |
| P2 | 0.85 | 0.180 0.593 0.222 | 0.76 | O15 | 0.76 |
| Ru3 | 0.82 | 0.820 0.593 0.056 | 0.58 | O1 | 1.72 |
| Ru12 | 0.82 | 0.180 0.315 0.333 | 0.58 | O13 | 1.74 |
| Ru9 | 0.82 | 0.180 0.074 0.093 | 0.59 | O13 | 1.78 |
| Ru6 | 0.82 | 0.820 0.426 0.407 | 0.59 | O36 | 1.78 |
| Ru1 | 0.82 | 0.100 0.519 0.685 | 0.59 | O4 | 1.74 |
| Ru7 | 0.82 | 0.100 0.759 0.926 | 0.58 | O4 | 1.69 |
| Ru10 | 0.82 | 0.880 0.667 0.574 | 0.54 | O25 | 1.76 |
| Ru11 | 0.82 | 0.820 0.926 0.907 | 0.63 | O18 | 1.76 |
| Ru8 | 0.81 | 0.440 0.611 0.667 | 0.57 | O31 | 1.75 |
| Ru2 | 0.81 | 0.120 0.426 0.074 | 0.61 | O8 | 1.67 |
| Ru4 | 0.81 | 0.820 0.185 0.167 | 0.58 | O36 | 1.73 |
| Ru5 | 0.81 | 0.480 0.926 0.907 | 0.52 | O28 | 1.76 |
| Cr2 | 0.79 | 0.200 0.944 0.500 | 0.48 | O30 | 1.63 |
| Cr3 | 0.78 | 0.800 0.056 0.500 | 0.52 | O19 | 1.62 |
| Cr1 | 0.78 | 0.540 0.148 0.093 | 0.49 | O11 | 1.78 |
| Cr4 | 0.78 | 0.560 0.389 0.333 | 0.53 | O36 | 1.71 |

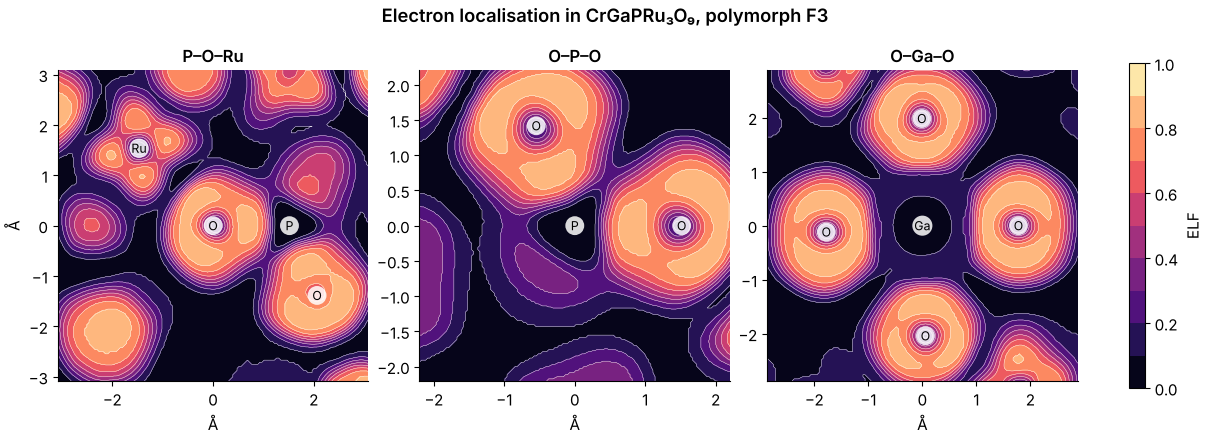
The electron localisation function of the valence electrons in planes through P–O–Ru, O–P–O and O–Ga–O. Atoms within 0.35 Å of a plane are labelled, and values inside their cores mean nothing. Any specks or ragged edges where the density is low are numerical noise.

VASP averages an electron's electrostatic energy in the smooth density over a small sphere round each nucleus. Between atoms of one element, a lower energy tends to bind the core electrons more tightly. It isn't a core level, which also feels exchange and correlation, and the true shape of the atom's own shells inside its sphere. So calculated core levels can split by more or less. These are VASP's values in eV, with the atoms in order of atomic number.

```
 average (electrostatic) potential at core
       1-116.5940       2-115.8823       3-115.7732       4-117.8530       5-117.6116
       6-117.7459       7-117.7991       8-117.7984       9-117.5223      10-115.5691
      11-115.6247      12-116.6131      13-116.9961      14-118.3254      15-117.5080
      16-118.4663      17-117.5544      18-117.3413      19-116.2045      20-115.5698
      21-115.5732      22-116.8504      23-117.4553      24-117.7584      25-117.7127
      26-116.8853      27-117.5729      28-115.7643      29-115.8411      30-116.1220
      31-117.2420      32-118.4834      33-117.5765      34-118.3419      35-117.5251
      36-116.9108      37-132.8847      38-132.8460      39-132.9086      40-132.9461
      41 -95.8048      42 -96.1938      43 -96.2202      44 -95.7488      45-112.5971
      46-112.6184      47-112.5016      48-112.5483      49 -95.7855      50 -96.4903
      51 -96.5126      52 -95.7540      53 -95.8213      54 -95.7558      55 -95.8587
      56 -95.7837      57 -95.8074      58 -95.8669      59 -95.8403      60 -95.7529
```

| Site | Energy at the core (eV) | Below the element's mean (eV) | Madelung potential of the Bader charges (V) | Of the nominal charges (V) |
| --- | --- | --- | --- | --- |
| Cr1 | -95.805 | -0.19 | -23.58 | -36.55 |
| Cr2 | -96.194 | +0.20 | -22.58 | -35.72 |
| Cr3 | -96.220 | +0.23 | -22.47 | -35.46 |
| Cr4 | -95.749 | -0.24 | -23.53 | -36.55 |
| Ga1 | -112.597 | +0.03 | -25.03 | -40.43 |
| Ga2 | -112.618 | +0.05 | -25.01 | -40.70 |
| Ga3 | -112.502 | -0.06 | -25.05 | -40.76 |
| Ga4 | -112.548 | -0.02 | -24.88 | -40.44 |
| P1 | -132.885 | -0.01 | -42.06 | -44.34 |
| P2 | -132.846 | -0.05 | -42.06 | -44.40 |
| P3 | -132.909 | +0.01 | -41.97 | -44.21 |
| P4 | -132.946 | +0.05 | -41.97 | -44.18 |
| Ru1 | -95.785 | -0.13 | -11.97 | -25.54 |
| Ru2 | -96.490 | +0.57 | -17.81 | -32.26 |
| Ru3 | -96.513 | +0.59 | -17.96 | -32.50 |
| Ru4 | -95.754 | -0.17 | -11.94 | -25.44 |
| Ru5 | -95.821 | -0.10 | -20.38 | -35.67 |
| Ru6 | -95.756 | -0.16 | -12.24 | -25.59 |
| Ru7 | -95.859 | -0.06 | -12.12 | -25.66 |
| Ru8 | -95.784 | -0.14 | -20.26 | -35.57 |
| Ru9 | -95.807 | -0.11 | -12.39 | -25.68 |
| Ru10 | -95.867 | -0.05 | -12.28 | -25.63 |
| Ru11 | -95.840 | -0.08 | -12.09 | -25.51 |
| Ru12 | -95.753 | -0.17 | -12.12 | -25.42 |
| O1 | -116.594 | -0.46 | +13.38 | +21.77 |
| O2 | -115.882 | -1.17 | +10.20 | +20.24 |
| O3 | -115.773 | -1.28 | +11.85 | +21.02 |
| O4 | -117.853 | +0.80 | +12.22 | +30.20 |
| O5 | -117.612 | +0.56 | +22.41 | +22.80 |
| O6 | -117.746 | +0.69 | +22.60 | +25.93 |
| O7 | -117.799 | +0.74 | +22.59 | +26.04 |
| O8 | -117.798 | +0.74 | +12.28 | +30.33 |
| O9 | -117.522 | +0.47 | +22.12 | +22.33 |
| O10 | -115.569 | -1.49 | +11.74 | +20.72 |
| O11 | -115.625 | -1.43 | +12.94 | +21.07 |
| O12 | -116.613 | -0.44 | +13.58 | +22.02 |
| O13 | -116.996 | -0.06 | +12.44 | +28.07 |
| O14 | -118.325 | +1.27 | +22.42 | +28.29 |
| O15 | -117.508 | +0.45 | +22.19 | +22.38 |
| O16 | -118.466 | +1.41 | +21.68 | +28.47 |
| O17 | -117.554 | +0.50 | +22.39 | +22.60 |
| O18 | -117.341 | +0.29 | +11.35 | +27.98 |
| O19 | -116.204 | -0.85 | +15.36 | +22.39 |
| O20 | -115.570 | -1.48 | +13.08 | +21.24 |
| O21 | -115.573 | -1.48 | +11.55 | +20.44 |
| O22 | -116.850 | -0.20 | +14.15 | +27.97 |
| O23 | -117.455 | +0.40 | +23.11 | +22.20 |
| O24 | -117.758 | +0.70 | +22.52 | +25.99 |
| O25 | -117.713 | +0.66 | +22.52 | +25.91 |
| O26 | -116.885 | -0.17 | +14.08 | +27.86 |
| O27 | -117.573 | +0.52 | +23.33 | +22.66 |
| O28 | -115.764 | -1.29 | +11.71 | +20.77 |
| O29 | -115.841 | -1.21 | +10.29 | +20.39 |
| O30 | -116.122 | -0.93 | +15.24 | +22.19 |
| O31 | -117.242 | +0.19 | +12.70 | +28.27 |
| O32 | -118.483 | +1.43 | +21.56 | +28.17 |
| O33 | -117.576 | +0.52 | +23.21 | +22.56 |
| O34 | -118.342 | +1.29 | +22.38 | +28.13 |
| O35 | -117.525 | +0.47 | +23.15 | +22.43 |
| O36 | -116.911 | -0.14 | +13.87 | +28.37 |

The Madelung potentials are Ewald sums over point charges at the other nuclei. A higher one binds electrons more tightly, but it leaves out the atom's own charge and the shapes of its neighbours, so it need not follow small shifts. Their energy, E = ½ Σ qV, is -17.06 eV per atom with the Bader charges and -35.28 with the nominal ones.

## Inelastic neutron scattering of polymorph F3

The phonons here are calculated in the learned interatomic potential that was used for the structure search.

A neutron that creates a phonon loses that phonon's energy, so the scattering at each momentum transfer Q maps the spectrum. For one mode of angular frequency ω and eigenvector e, the strength is |Σ b·exp(−Q·U·Q/2)·(Q·e)/√m|²·(n + 1)·ħ/(2ω). Σ runs over the primitive cell's N atoms, b is the natural element's coherent scattering length in pymatgen's table, U the atom's mean square displacement, m its mass and n the mode's occupation. The dynamical matrix is taken at Q with the atoms' positions in its phases, so e already holds the phase factor through which the atoms interfere. S(Q, E) is the sum of the strengths in an energy bin, averaged over the directions of Q, and divided by N and by the bin's width. Modes under 0.1 THz are left out.

Polymorph F3's values are those of ordering F3-1 (P1, 60 atoms) alone. It stands for 100% of the weight at 300 K, which is its own and that of any other orderings that weren't calculated and are assigned to it. It is periodic, so disorder among the sites isn't included.

### Polymorph F3

The phonons are the learned potential's, from a supercell of 3420 atoms. In each of 40 shells of Q, 0.25 1/Å thick, 100 vectors were drawn at random. The table gives S(Q, E) in thousandths of fm² per meV and atom, averaged over ranges of Q in 1/Å. Empty rows are skipped. Below the optical modes the scattering comes from few of the vectors, and is the least sure. Warming fills the low modes, but its thermal factor also weakens every one-phonon line, so the warm spectrum can lie under the cold one at high energies.

| Energy (meV) | 20 K, Q 0 to 2 | 20 K, Q 2 to 4 | 20 K, Q 4 to 6 | 20 K, Q 6 to 8 | 20 K, Q 8 to 10 | 300 K, Q 2 to 10 |
| --- | --- | --- | --- | --- | --- | --- |
| 0.0 to 2.6 | 0.0 | 0.7 | 0.5 | 1.4 | 7.9 | 21.4 |
| 2.6 to 5.2 | 0.0 | 1.8 | 4.9 | 9.1 | 7.6 | 31.7 |
| 5.2 to 7.8 | 0.2 | 4.8 | 11.9 | 25.0 | 41.3 | 77.1 |
| 7.8 to 10.3 | 0.4 | 7.4 | 16.7 | 32.5 | 51.2 | 74.9 |
| 10.3 to 12.9 | 0.8 | 11.3 | 23.8 | 44.3 | 63.3 | 81.6 |
| 12.9 to 15.5 | 0.7 | 10.1 | 26.8 | 52.8 | 80.1 | 83.9 |
| 15.5 to 18.1 | 0.9 | 11.0 | 28.2 | 54.8 | 87.9 | 79.7 |
| 18.1 to 20.7 | 0.8 | 12.2 | 29.0 | 58.2 | 91.3 | 77.2 |
| 20.7 to 23.3 | 0.7 | 10.9 | 26.9 | 53.4 | 80.3 | 64.5 |
| 23.3 to 25.9 | 0.8 | 10.8 | 27.1 | 52.7 | 83.2 | 60.8 |
| 25.9 to 28.4 | 0.9 | 10.7 | 26.6 | 50.1 | 76.7 | 54.1 |
| 28.4 to 31.0 | 1.1 | 10.0 | 26.2 | 50.3 | 72.4 | 50.1 |
| 31.0 to 33.6 | 1.3 | 9.8 | 27.2 | 47.6 | 73.0 | 47.7 |
| 33.6 to 36.2 | 1.3 | 8.9 | 24.3 | 39.5 | 66.1 | 40.5 |
| 36.2 to 38.8 | 1.4 | 11.2 | 30.8 | 48.4 | 77.3 | 47.4 |
| 38.8 to 41.4 | 0.7 | 6.3 | 16.8 | 28.2 | 44.1 | 26.1 |
| 41.4 to 44.0 | 1.2 | 9.0 | 24.8 | 42.0 | 66.1 | 38.0 |
| 44.0 to 46.5 | 1.0 | 8.2 | 22.1 | 34.4 | 57.2 | 32.1 |
| 46.5 to 49.1 | 1.1 | 7.0 | 18.5 | 31.2 | 49.8 | 27.5 |
| 49.1 to 51.7 | 0.7 | 5.4 | 14.4 | 24.3 | 40.5 | 21.2 |
| 51.7 to 54.3 | 0.5 | 4.4 | 11.4 | 20.5 | 31.5 | 16.8 |
| 54.3 to 56.9 | 0.3 | 2.2 | 5.7 | 10.7 | 17.1 | 8.6 |
| 56.9 to 59.5 | 0.5 | 4.3 | 12.2 | 20.7 | 31.5 | 16.9 |
| 59.5 to 62.1 | 1.0 | 7.2 | 19.5 | 33.2 | 52.5 | 27.4 |
| 62.1 to 64.7 | 1.3 | 9.1 | 26.4 | 47.5 | 71.0 | 37.1 |
| 64.7 to 67.2 | 1.6 | 9.0 | 25.9 | 45.9 | 70.3 | 36.1 |
| 67.2 to 69.8 | 1.7 | 8.5 | 24.6 | 44.9 | 68.1 | 34.9 |
| 69.8 to 72.4 | 1.1 | 5.2 | 14.9 | 25.7 | 40.2 | 20.6 |
| 72.4 to 75.0 | 1.3 | 5.9 | 18.3 | 31.6 | 54.5 | 25.9 |
| 75.0 to 77.6 | 1.0 | 5.4 | 16.5 | 28.6 | 46.0 | 22.8 |
| 77.6 to 80.2 | 0.4 | 2.2 | 6.2 | 11.0 | 17.8 | 8.8 |
| 82.8 to 85.3 | 0.3 | 1.6 | 4.2 | 7.5 | 11.2 | 5.5 |
| 85.3 to 87.9 | 0.5 | 2.0 | 5.6 | 10.0 | 14.4 | 7.2 |
| 87.9 to 90.5 | 0.3 | 1.7 | 5.1 | 9.1 | 14.1 | 7.1 |
| 106.0 to 108.6 | 0.2 | 0.8 | 1.9 | 4.2 | 6.9 | 3.1 |
| 108.6 to 111.2 | 0.1 | 0.7 | 1.8 | 3.1 | 4.7 | 2.3 |
| 111.2 to 113.8 | 0.1 | 0.8 | 1.8 | 3.5 | 5.3 | 2.6 |
| 113.8 to 116.4 | 0.1 | 0.7 | 1.8 | 3.4 | 5.2 | 2.5 |
| 116.4 to 119.0 | 0.6 | 2.9 | 6.1 | 13.4 | 19.5 | 9.5 |
| 121.5 to 124.1 | 0.2 | 0.8 | 1.8 | 3.9 | 5.6 | 2.8 |
| 124.1 to 126.7 | 0.4 | 1.8 | 3.8 | 8.7 | 12.3 | 6.0 |
| 131.9 to 134.5 | 0.0 | 0.1 | 0.2 | 0.7 | 0.7 | 0.4 |
| 134.5 to 137.1 | 0.3 | 2.4 | 3.6 | 11.3 | 12.2 | 6.7 |
| 137.1 to 139.6 | 0.1 | 1.3 | 1.9 | 5.9 | 6.2 | 3.5 |
| 139.6 to 142.2 | 0.1 | 1.4 | 2.1 | 5.4 | 5.7 | 3.3 |

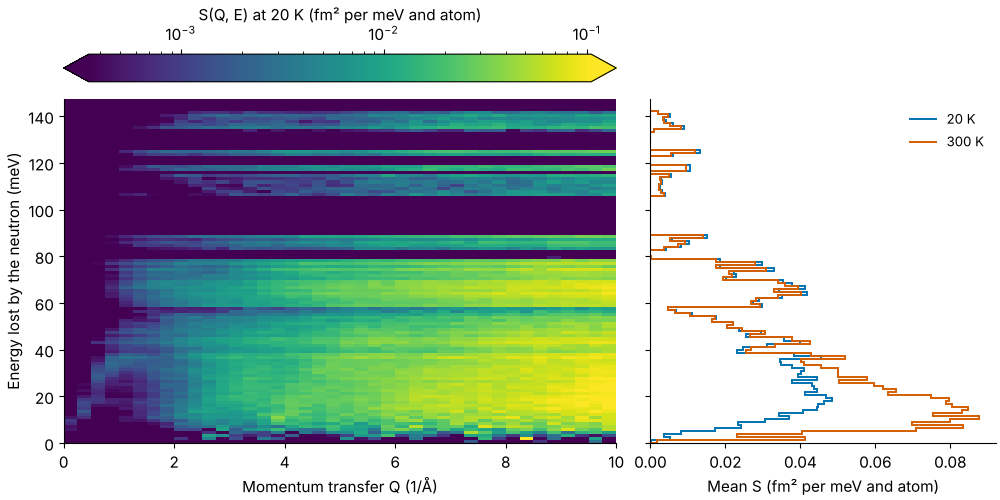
The coherent one-phonon scattering by a powder of F3 at 20 K (left, on a logarithmic scale), and its mean over Q from 2 to 10 1/Å at two temperatures (right). The speckle comes from sampling 100 vectors in each shell of Q.

These are the peaks of the mean spectrum at 20 K. A peak is a bin, 1.29 meV wide, that stands over three combined standard errors above the dip between it and any higher one. The search starts after the first bin that lies wholly above 0.1 THz, and at most the ten highest are listed.

| Energy (meV) | THz | S (fm² per meV and atom) | Standard error of S over ten batches of directions |
| --- | --- | --- | --- |
| 18.7 | 4.53 | 0.0485 | ±0.0011 |
| 27.8 | 6.72 | 0.0444 | ±0.0009 |
| 36.9 | 8.91 | 0.0455 | ±0.0006 |
| 43.3 | 10.47 | 0.0400 | ±0.0004 |
| 47.2 | 11.41 | 0.0295 | ±0.0007 |
| 58.8 | 14.23 | 0.0296 | ±0.0005 |
| 64.0 | 15.48 | 0.0418 | ±0.0008 |
| 66.6 | 16.10 | 0.0413 | ±0.0008 |
| 74.3 | 17.98 | 0.0328 | ±0.0005 |
| 76.9 | 18.60 | 0.0297 | ±0.0005 |

### Limits

As a test, six supercells were drawn from the harmonic phonons' own distribution of displacements, with zero-point motion. This is the rms force that the harmonic constants miss in them, as a share of the whole, at the first of 100, 300 and 600 K where it passes 40%. The test's supercell is smaller than the phonons', and has harmonic constants of its own. A large share need not shift an element's mean frequency much.

| T (K) | All atoms of F3 | O | P | Cr | Ga | Ru |
| --- | --- | --- | --- | --- | --- | --- |
| 600 | 28% | 29% | 22% | 26% | 41% | 28% |

The bars cover the sampling alone. Incoherent scattering, absorption, scattering by several phonons and the modes' widths are left out, as is which Q and E an instrument can reach. For Ga in F3 41% of the rms force isn't harmonic at 600 K, so that element's motion is rough from there. No separate long-range electric term is added to the phonons, so the splitting of longitudinal from transverse optical modes is missing at Γ and rough near it. The potential has no spins, and magnetic scattering is left out.

## Powder patterns and thermal motion of polymorph F3

DFT here is VASP in r²SCAN+rVV10.

The phonons here are calculated in the learned interatomic potential that was used for the structure search.

A powder pattern is how a laboratory would recognise the phase. The lines' places follow from the cell by Bragg's law, λ = 2d sin θ, and their strengths from the structure factor F = Σ f·exp(−2π² g·U·g)·exp(2πi g·r), summed over the atoms. Here g is the reciprocal vector of length 1/d, r an atom's place, U its tensor of mean square displacements, and f its scattering strength. For X-rays f starts at the atomic number and falls with sin θ/λ, and for neutrons it's a fixed length, which doesn't grow with the atomic number. Both come from standard tables for neutral, natural atoms. The wavelength is set to λ = 1.5406 Å (copper Kα₁) throughout.

Polymorph F3's values are those of ordering F3-1 (P1, 60 atoms) alone. It stands for 100% of the weight at 300 K, which is its own and that of any other orderings that weren't calculated and are assigned to it. It is periodic, so disorder among the sites isn't included.

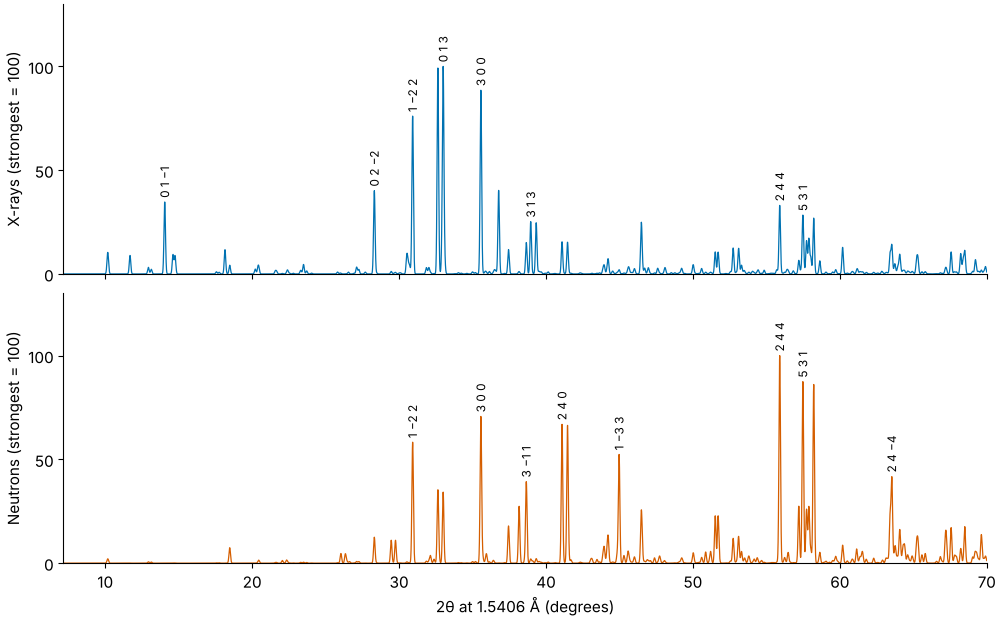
The calculated powder pattern of F3, for X-rays (top) and neutrons (bottom). Lines are given a full width of 0.12°, and some strong peaks are labelled, in the conventional cell of F3, by the reflection that adds the most at their top.

### Polymorph F3

DFT's static cell, in P1, has a = 8.220, b = 9.049 and c = 9.088 Å, with α = 87.3°, β = 74.0° and γ = 72.6°. The thermal strain comes from the learned potential's phonons in twelve strained cells. To first order it is the elastic compliance times Σ E·γ/V, where E is a mode's energy with its zero-point part, γ its Grüneisen tensor and V the volume. At 300 K that gives 0.86%, 0.83% and −0.01% along a, b and c. The cell then has a = 8.291, b = 9.124 and c = 9.086 Å, with α = 87.6°, β = 73.6° and γ = 72.1°, which is 1.1% larger in volume. The fractional coordinates are left as DFT's.

#### Thermal motion

An atom of mass m has U = Σ E·e·e*/(m·ω²), averaged over the mesh's wave vectors and summed over the branches, where E is a mode's energy with its zero-point part and e the atom's part of its eigenvector. These come from the learned potential's harmonic phonons, on a mesh of 8×6×6. A finite mesh misses a little of the longest waves' motion. At 300 K the distinct sites have the following, in Å², with B = 8π²U for the mean.

| Element and Wyckoff letter | x | y | z | Least U | Middle | Greatest | Mean U | B |
| --- | --- | --- | --- | --- | --- | --- | --- | --- |
| O a | 0.5976 | 0.6156 | 0.0856 | 0.0027 | 0.0039 | 0.0109 | 0.0058 | 0.46 |
| O a | 0.4411 | 0.6798 | 0.8610 | 0.0043 | 0.0059 | 0.0108 | 0.0070 | 0.55 |
| O a | 0.4400 | 0.4170 | 0.6002 | 0.0038 | 0.0049 | 0.0108 | 0.0065 | 0.51 |
| O a | 0.0876 | 0.5910 | 0.8632 | 0.0031 | 0.0039 | 0.0044 | 0.0038 | 0.30 |
| O a | 0.2214 | 0.2515 | 0.8237 | 0.0029 | 0.0055 | 0.0066 | 0.0050 | 0.39 |
| O a | 0.0456 | 0.8549 | 0.1234 | 0.0038 | 0.0045 | 0.0050 | 0.0044 | 0.35 |
| O a | 0.9545 | 0.1505 | 0.8719 | 0.0038 | 0.0047 | 0.0049 | 0.0044 | 0.35 |
| O a | 0.9141 | 0.4119 | 0.1302 | 0.0031 | 0.0038 | 0.0045 | 0.0038 | 0.30 |
| O a | 0.7789 | 0.4392 | 0.8556 | 0.0028 | 0.0057 | 0.0070 | 0.0051 | 0.41 |
| O a | 0.5628 | 0.5756 | 0.3813 | 0.0040 | 0.0060 | 0.0071 | 0.0057 | 0.45 |
| O a | 0.5591 | 0.3306 | 0.1373 | 0.0038 | 0.0047 | 0.0063 | 0.0049 | 0.39 |
| O a | 0.4038 | 0.3957 | 0.9029 | 0.0027 | 0.0038 | 0.0097 | 0.0054 | 0.43 |
| O a | 0.2328 | 0.2360 | 0.1489 | 0.0036 | 0.0039 | 0.0040 | 0.0039 | 0.31 |
| O a | 0.2387 | 0.4776 | 0.3988 | 0.0034 | 0.0044 | 0.0045 | 0.0041 | 0.32 |
| O a | 0.2218 | 0.5665 | 0.1379 | 0.0028 | 0.0056 | 0.0068 | 0.0051 | 0.40 |
| O a | 0.7681 | 0.5235 | 0.5915 | 0.0034 | 0.0043 | 0.0054 | 0.0044 | 0.35 |
| O a | 0.7807 | 0.7522 | 0.1715 | 0.0028 | 0.0055 | 0.0064 | 0.0049 | 0.39 |
| O a | 0.7703 | 0.7672 | 0.8455 | 0.0038 | 0.0039 | 0.0050 | 0.0042 | 0.33 |
| O a | 0.5922 | 0.1081 | 0.5944 | 0.0027 | 0.0039 | 0.0103 | 0.0056 | 0.44 |
| O a | 0.4391 | 0.1748 | 0.3568 | 0.0038 | 0.0047 | 0.0064 | 0.0050 | 0.39 |
| O a | 0.4394 | 0.9277 | 0.1115 | 0.0040 | 0.0055 | 0.0070 | 0.0055 | 0.43 |
| O a | 0.0751 | 0.0825 | 0.3799 | 0.0038 | 0.0043 | 0.0044 | 0.0042 | 0.33 |
| O a | 0.2199 | 0.7526 | 0.3338 | 0.0028 | 0.0057 | 0.0073 | 0.0053 | 0.42 |
| O a | 0.0476 | 0.3515 | 0.6225 | 0.0038 | 0.0046 | 0.0051 | 0.0045 | 0.36 |
| O a | 0.9546 | 0.6503 | 0.3722 | 0.0039 | 0.0047 | 0.0048 | 0.0045 | 0.35 |
| O a | 0.9250 | 0.9219 | 0.6167 | 0.0038 | 0.0042 | 0.0045 | 0.0042 | 0.33 |
| O a | 0.7796 | 0.9485 | 0.3571 | 0.0028 | 0.0055 | 0.0068 | 0.0051 | 0.40 |
| O a | 0.5593 | 0.0883 | 0.8948 | 0.0038 | 0.0049 | 0.0094 | 0.0060 | 0.47 |
| O a | 0.5621 | 0.8235 | 0.6334 | 0.0044 | 0.0065 | 0.0100 | 0.0070 | 0.55 |
| O a | 0.4094 | 0.8894 | 0.4049 | 0.0027 | 0.0039 | 0.0111 | 0.0059 | 0.47 |
| O a | 0.2384 | 0.7346 | 0.6479 | 0.0036 | 0.0038 | 0.0059 | 0.0045 | 0.35 |
| O a | 0.2360 | 0.9824 | 0.9065 | 0.0034 | 0.0044 | 0.0049 | 0.0042 | 0.33 |
| O a | 0.2221 | 0.0537 | 0.6393 | 0.0028 | 0.0056 | 0.0069 | 0.0051 | 0.40 |
| O a | 0.7601 | 0.0237 | 0.0928 | 0.0034 | 0.0043 | 0.0045 | 0.0041 | 0.32 |
| O a | 0.7797 | 0.2515 | 0.6613 | 0.0029 | 0.0057 | 0.0074 | 0.0054 | 0.42 |
| O a | 0.7593 | 0.2699 | 0.3481 | 0.0035 | 0.0039 | 0.0042 | 0.0039 | 0.31 |
| P a | 0.8461 | 0.3849 | 0.6883 | 0.0024 | 0.0032 | 0.0033 | 0.0030 | 0.23 |
| P a | 0.1558 | 0.6179 | 0.3063 | 0.0024 | 0.0031 | 0.0033 | 0.0029 | 0.23 |
| P a | 0.8446 | 0.8896 | 0.1905 | 0.0024 | 0.0031 | 0.0033 | 0.0029 | 0.23 |
| P a | 0.1560 | 0.1151 | 0.8048 | 0.0024 | 0.0031 | 0.0033 | 0.0029 | 0.23 |
| Cr a | 0.4887 | 0.1341 | 0.1243 | 0.0030 | 0.0032 | 0.0036 | 0.0033 | 0.26 |
| Cr a | 0.1738 | 0.9025 | 0.5094 | 0.0029 | 0.0030 | 0.0034 | 0.0031 | 0.24 |
| Cr a | 0.8261 | 0.1013 | 0.4856 | 0.0029 | 0.0030 | 0.0033 | 0.0031 | 0.24 |
| Cr a | 0.5078 | 0.3713 | 0.3698 | 0.0030 | 0.0032 | 0.0036 | 0.0033 | 0.26 |
| Ga a | 0.4940 | 0.2513 | 0.7482 | 0.0023 | 0.0054 | 0.0098 | 0.0058 | 0.46 |
| Ga a | 0.5002 | 0.5016 | 0.9995 | 0.0022 | 0.0057 | 0.0098 | 0.0059 | 0.47 |
| Ga a | 0.5075 | 0.7528 | 0.2462 | 0.0023 | 0.0060 | 0.0091 | 0.0058 | 0.46 |
| Ga a | 0.5006 | 0.0033 | 0.4946 | 0.0023 | 0.0064 | 0.0101 | 0.0063 | 0.49 |
| Ru a | 0.1408 | 0.5493 | 0.6374 | 0.0027 | 0.0029 | 0.0034 | 0.0030 | 0.24 |
| Ru a | 0.1571 | 0.4168 | 0.0054 | 0.0022 | 0.0024 | 0.0027 | 0.0024 | 0.19 |
| Ru a | 0.8455 | 0.5870 | 0.9893 | 0.0022 | 0.0024 | 0.0027 | 0.0025 | 0.19 |
| Ru a | 0.8607 | 0.2123 | 0.1158 | 0.0026 | 0.0028 | 0.0030 | 0.0028 | 0.22 |
| Ru a | 0.5114 | 0.8753 | 0.8726 | 0.0026 | 0.0026 | 0.0032 | 0.0028 | 0.22 |
| Ru a | 0.8616 | 0.4528 | 0.3557 | 0.0027 | 0.0028 | 0.0031 | 0.0029 | 0.23 |
| Ru a | 0.1392 | 0.7915 | 0.8789 | 0.0028 | 0.0030 | 0.0032 | 0.0030 | 0.24 |
| Ru a | 0.4949 | 0.6276 | 0.6217 | 0.0026 | 0.0026 | 0.0029 | 0.0027 | 0.21 |
| Ru a | 0.1352 | 0.0503 | 0.1445 | 0.0027 | 0.0029 | 0.0031 | 0.0029 | 0.23 |
| Ru a | 0.8657 | 0.7156 | 0.6131 | 0.0029 | 0.0031 | 0.0031 | 0.0030 | 0.24 |
| Ru a | 0.8643 | 0.9551 | 0.8521 | 0.0027 | 0.0030 | 0.0034 | 0.0030 | 0.24 |
| Ru a | 0.1358 | 0.2884 | 0.3819 | 0.0027 | 0.0029 | 0.0030 | 0.0028 | 0.22 |

| T (K) | Mean U of O | Mean U of P | Mean U of Cr | Mean U of Ga | Mean U of Ru |
| --- | --- | --- | --- | --- | --- |
| 0 | 0.0026 | 0.0013 | 0.0013 | 0.0016 | 0.0009 |
| 100 | 0.0030 | 0.0016 | 0.0016 | 0.0024 | 0.0012 |
| 200 | 0.0038 | 0.0022 | 0.0023 | 0.0041 | 0.0020 |
| 300 | 0.0049 | 0.0029 | 0.0032 | 0.0060 | 0.0028 |
| 400 | 0.0062 | 0.0037 | 0.0041 | 0.0078 | 0.0037 |
| 600 | 0.0088 | 0.0053 | 0.0060 | 0.0116 | 0.0054 |
| 900 | 0.0128 | 0.0078 | 0.0089 | 0.0174 | 0.0081 |

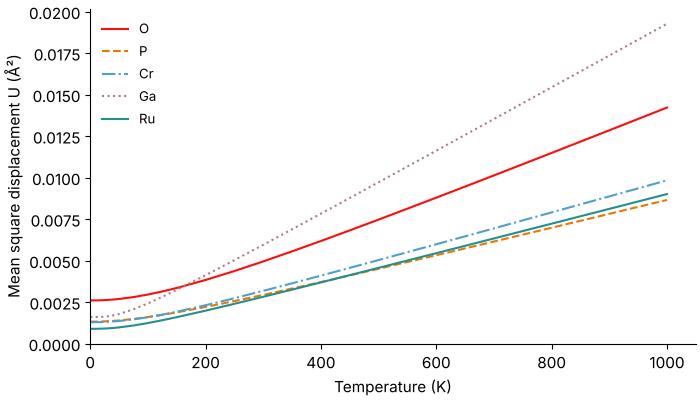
The harmonic mean square displacement along one direction in F3, averaged over directions and over each element's atoms. What remains at 0 K is zero-point motion.

#### The strongest X-ray line, worked through

For 2 3 1, d = 2.7414 Å, so 2θ = 32.64° and sin θ/λ = 0.1824 per Å. Each element's sum is over its atoms in the calculated cell of 60, and holds their phases and thermal factors.

| Element | f (electrons) | Sum, real part | Imaginary part |
| --- | --- | --- | --- |
| O | 5.92 | 5.423 | 0.152 |
| P | 10.75 | −3.859 | −0.104 |
| Cr | 18.88 | −3.821 | −0.056 |
| Ga | 25.55 | −3.943 | −0.123 |
| Ru | 36.09 | −11.398 | −0.351 |

Adding f times each sum gives |F| = 593.9 electrons. The line's strength is |F|² times the number of equivalent reflections, 2, times the Lorentz and polarisation factor (1 + cos²2θ)/(sin²θ·cos θ) = 22.6. Neutrons have the same form without the factor 1 + cos²2θ.

#### Lines

From 2θ = 3.1° to 70°, 189 distinct reflections reach 1% of the strongest for X-rays or for neutrons. These are the 150 strongest. Reflections that overlap are listed apart.

| h k l | d (Å) | 2θ (°) | Equivalents | X-ray F (electrons) | X-ray strength (strongest = 100) | Neutron F (fm) | Neutron strength (strongest = 100) |
| --- | --- | --- | --- | --- | --- | --- | --- |
| 0 0 1 | 8.7044 | 10.15 | 2 | 42.4 | 5.7 | 6.2 | 1.1 |
| 0 1 0 | 8.6743 | 10.19 | 2 | 41.6 | 5.4 | 6.5 | 1.2 |
| 1 0 0 | 7.5666 | 11.69 | 2 | 61.5 | 9.0 | 1.6 | 0.1 |
| 1 1 0 | 6.8380 | 12.94 | 2 | 40.7 | 3.2 | 6.3 | 0.7 |
| 1 0 1 | 6.7359 | 13.13 | 2 | 34.8 | 2.3 | 5.8 | 0.6 |
| 0 1 −1 | 6.2990 | 14.05 | 2 | 146.1 | 35.1 | 0.5 | 0.0 |
| 1 1 1 | 6.0583 | 14.61 | 2 | 78.4 | 9.3 | 2.4 | 0.1 |
| 0 1 1 | 6.0004 | 14.75 | 2 | 76.9 | 8.8 | 2.6 | 0.1 |
| 1 1 −1 | 4.8839 | 18.15 | 2 | 110.2 | 11.8 | 0.9 | 0.0 |
| 1 −1 1 | 4.7994 | 18.47 | 2 | 67.4 | 4.3 | 29.9 | 7.5 |
| 1 2 0 | 4.3900 | 20.21 | 2 | 55.2 | 2.4 | 3.1 | 0.1 |
| 0 0 2 | 4.3522 | 20.39 | 2 | 54.3 | 2.3 | 4.1 | 0.1 |
| 2 0 0 | 3.7833 | 23.50 | 2 | 90.1 | 4.6 | 9.3 | 0.4 |
| 2 2 0 | 3.4190 | 26.04 | 2 | 7.8 | 0.0 | 32.7 | 4.6 |
| 1 0 −2 | 3.3804 | 26.34 | 2 | 8.5 | 0.0 | 32.5 | 4.4 |
| 1 2 2 | 3.2867 | 27.11 | 2 | 89.0 | 3.3 | 14.1 | 0.8 |
| 2 1 −1 | 3.2690 | 27.26 | 2 | 72.7 | 2.2 | 14.1 | 0.8 |
| 0 2 −2 | 3.1495 | 28.31 | 2 | 324.5 | 40.5 | 58.4 | 12.5 |
| 2 2 2 | 3.0291 | 29.46 | 2 | 47.9 | 0.8 | 57.0 | 11.0 |
| 0 2 2 | 3.0002 | 29.75 | 2 | 46.0 | 0.7 | 57.6 | 11.0 |
| 1 2 −2 | 2.9261 | 30.53 | 2 | 162.7 | 8.7 | 13.8 | 0.6 |
| 1 3 1 | 2.9185 | 30.61 | 2 | 111.0 | 4.0 | 1.4 | 0.0 |
| 1 1 3 | 2.9092 | 30.71 | 2 | 106.5 | 3.7 | 2.6 | 0.0 |
| 1 −2 2 | 2.8895 | 30.92 | 2 | 491.1 | 76.8 | 137.3 | 58.3 |
| 1 3 −1 | 2.8068 | 31.86 | 2 | 101.7 | 3.1 | 18.0 | 0.9 |
| 0 1 −3 | 2.7927 | 32.02 | 2 | 101.6 | 3.0 | 18.0 | 0.9 |
| 0 3 −1 | 2.7847 | 32.12 | 2 | 35.7 | 0.4 | 25.8 | 1.9 |
| 1 −1 3 | 2.7823 | 32.15 | 2 | 35.9 | 0.4 | 25.4 | 1.9 |
| 3 1 1 | 2.7630 | 32.38 | 2 | 25.4 | 0.2 | 26.0 | 1.9 |
| 2 3 1 | 2.7414 | 32.64 | 2 | 593.9 | 100.0 | 111.1 | 34.6 |
| −2 1 1 | 2.7356 | 32.71 | 2 | 25.5 | 0.2 | 25.6 | 1.8 |
| 2 1 3 | 2.7185 | 32.92 | 2 | 168.3 | 7.9 | 4.1 | 0.0 |
| 0 1 3 | 2.7123 | 33.00 | 2 | 592.8 | 97.3 | 111.8 | 34.3 |
| 0 3 1 | 2.7050 | 33.09 | 2 | 164.6 | 7.5 | 0.4 | 0.0 |
| 3 0 0 | 2.5222 | 35.57 | 2 | 616.3 | 89.3 | 171.3 | 70.0 |
| 3 0 2 | 2.5139 | 35.69 | 2 | 30.0 | 0.2 | 35.9 | 3.1 |
| 2 −2 0 | 2.4961 | 35.95 | 2 | 31.7 | 0.2 | 34.9 | 2.9 |
| 2 2 −2 | 2.4419 | 36.78 | 2 | 431.8 | 40.7 | 8.1 | 0.1 |
| 2 −2 2 | 2.3997 | 37.45 | 2 | 237.9 | 11.9 | 90.9 | 17.9 |
| 3 1 −1 | 2.3560 | 38.17 | 2 | 68.4 | 0.9 | 113.8 | 27.2 |
| 3 −1 1 | 2.3273 | 38.66 | 2 | 279.7 | 15.3 | 138.3 | 39.2 |
| 3 1 3 | 2.3100 | 38.96 | 2 | 364.2 | 25.5 | 31.6 | 2.0 |
| −1 3 1 | 2.2889 | 39.33 | 2 | 363.2 | 24.9 | 32.2 | 2.1 |
| 2 4 0 | 2.1950 | 41.09 | 2 | 302.7 | 15.7 | 190.8 | 67.0 |
| 0 0 4 | 2.1761 | 41.46 | 2 | 301.3 | 15.2 | 190.5 | 65.7 |
| 3 3 −1 | 2.0957 | 43.13 | 2 | 45.3 | 0.3 | 32.3 | 1.8 |
| 2 1 −3 | 2.0802 | 43.47 | 2 | 45.2 | 0.3 | 32.2 | 1.7 |
| 4 1 1 | 2.0617 | 43.88 | 2 | 120.2 | 2.1 | 45.4 | 3.4 |
| 2 4 2 | 2.0579 | 43.96 | 2 | 154.9 | 3.5 | 62.0 | 6.3 |
| 2 2 4 | 2.0498 | 44.15 | 2 | 87.0 | 1.1 | 40.5 | 2.7 |
| 1 4 2 | 2.0478 | 44.19 | 2 | 92.0 | 1.2 | 43.1 | 3.0 |
| 1 2 4 | 2.0462 | 44.23 | 2 | 159.4 | 3.7 | 63.7 | 6.6 |
| −3 1 1 | 2.0457 | 44.24 | 2 | 117.5 | 2.0 | 45.2 | 3.3 |
| 3 3 3 | 2.0194 | 44.85 | 2 | 61.5 | 0.5 | 50.8 | 4.1 |
| 1 −3 3 | 2.0140 | 44.97 | 2 | 22.5 | 0.1 | 172.3 | 46.6 |
| 4 2 2 | 2.0137 | 44.98 | 2 | 117.2 | 1.9 | 60.3 | 5.7 |
| 0 3 3 | 2.0001 | 45.30 | 2 | 55.3 | 0.4 | 48.8 | 3.7 |
| −2 2 2 | 1.9884 | 45.59 | 2 | 113.9 | 1.8 | 56.2 | 4.8 |
| 3 2 −2 | 1.9860 | 45.64 | 2 | 124.1 | 2.1 | 20.8 | 0.7 |
| 3 4 0 | 1.9710 | 46.01 | 2 | 125.2 | 2.1 | 39.4 | 2.3 |
| 3 −2 2 | 1.9519 | 46.49 | 2 | 428.6 | 23.8 | 125.8 | 23.5 |
| 1 0 −4 | 1.9494 | 46.55 | 2 | 125.2 | 2.0 | 41.2 | 2.5 |
| 3 0 4 | 1.9430 | 46.71 | 2 | 149.2 | 2.9 | 24.6 | 0.9 |
| 1 −4 0 | 1.9332 | 46.96 | 2 | 149.6 | 2.8 | 24.9 | 0.9 |
| 3 2 4 | 1.9171 | 47.38 | 2 | 63.1 | 0.5 | 42.2 | 2.6 |
| 4 1 3 | 1.9090 | 47.60 | 2 | 141.9 | 2.5 | 4.4 | 0.0 |
| 0 4 2 | 1.9044 | 47.72 | 2 | 64.5 | 0.5 | 42.5 | 2.6 |
| −2 3 1 | 1.8898 | 48.11 | 2 | 139.6 | 2.3 | 2.2 | 0.0 |
| 2 3 −3 | 1.8499 | 49.22 | 2 | 120.4 | 1.6 | 26.4 | 0.9 |
| 2 −3 3 | 1.8222 | 50.01 | 2 | 180.7 | 3.6 | 54.3 | 3.9 |
| 4 −1 1 | 1.8029 | 50.59 | 2 | 153.6 | 2.5 | 44.9 | 2.6 |
| 2 5 1 | 1.7937 | 50.86 | 2 | 86.1 | 0.8 | 64.6 | 5.3 |
| 1 1 5 | 1.7827 | 51.20 | 2 | 80.8 | 0.7 | 63.6 | 5.1 |
| 1 5 −1 | 1.7726 | 51.52 | 2 | 323.8 | 10.7 | 135.3 | 22.8 |
| 1 −1 5 | 1.7663 | 51.71 | 2 | 323.2 | 10.6 | 135.3 | 22.7 |
| 2 5 −1 | 1.7344 | 52.74 | 2 | 358.6 | 12.5 | 99.1 | 11.8 |
| 4 4 2 | 1.7245 | 53.06 | 2 | 72.3 | 0.5 | 43.7 | 2.3 |
| 0 1 −5 | 1.7230 | 53.11 | 2 | 356.6 | 12.2 | 97.9 | 11.4 |
| 0 5 −1 | 1.7174 | 53.30 | 2 | 141.7 | 1.9 | 46.2 | 2.5 |
| 2 −1 5 | 1.7170 | 53.31 | 2 | 141.9 | 1.9 | 47.0 | 2.6 |
| 4 −1 3 | 1.7108 | 53.52 | 2 | 65.2 | 0.4 | 42.8 | 2.2 |
| 3 −3 1 | 1.7035 | 53.77 | 2 | 61.8 | 0.4 | 40.9 | 1.9 |
| −1 2 4 | 1.7017 | 53.83 | 2 | 67.7 | 0.4 | 42.4 | 2.1 |
| 3 1 5 | 1.6918 | 54.17 | 2 | 59.9 | 0.3 | 38.1 | 1.7 |
| 4 0 4 | 1.6840 | 54.44 | 2 | 138.0 | 1.7 | 12.3 | 0.2 |
| 2 −4 0 | 1.6726 | 54.85 | 2 | 138.5 | 1.7 | 14.5 | 0.2 |
| 5 2 2 | 1.6489 | 55.70 | 2 | 146.7 | 1.8 | 15.9 | 0.3 |
| 2 4 4 | 1.6433 | 55.91 | 2 | 625.8 | 33.3 | 302.5 | 100.0 |
| 4 2 −2 | 1.6345 | 56.23 | 2 | 86.7 | 0.6 | 43.7 | 2.1 |
| −3 2 2 | 1.6303 | 56.39 | 2 | 146.4 | 1.8 | 17.4 | 0.3 |
| 3 3 −3 | 1.6280 | 56.48 | 2 | 130.0 | 1.4 | 68.9 | 5.1 |
| 4 −2 2 | 1.6091 | 57.20 | 2 | 285.4 | 6.6 | 161.2 | 27.4 |
| 5 3 1 | 1.6020 | 57.48 | 2 | 592.6 | 28.1 | 288.3 | 87.0 |
| 3 −3 3 | 1.5998 | 57.57 | 2 | 130.5 | 1.4 | 40.8 | 1.7 |
| 3 −1 5 | 1.5956 | 57.73 | 2 | 449.6 | 16.0 | 157.5 | 25.8 |
| 1 −5 1 | 1.5917 | 57.89 | 2 | 449.8 | 15.9 | 157.7 | 25.7 |
| 5 1 3 | 1.5884 | 58.02 | 2 | 285.9 | 6.4 | 68.7 | 4.9 |
| −3 1 3 | 1.5834 | 58.22 | 2 | 590.1 | 27.0 | 289.6 | 86.0 |
| −3 3 1 | 1.5732 | 58.63 | 2 | 286.6 | 6.3 | 70.2 | 5.0 |
| 1 4 −4 | 1.5472 | 59.72 | 2 | 167.4 | 2.1 | 55.4 | 3.0 |
| 1 −4 4 | 1.5363 | 60.19 | 2 | 423.9 | 13.0 | 93.9 | 8.6 |
| 2 6 0 | 1.5147 | 61.14 | 2 | 85.0 | 0.5 | 67.7 | 4.4 |
| 4 4 4 | 1.5146 | 61.14 | 2 | 94.6 | 0.6 | 48.9 | 2.3 |
| 5 0 0 | 1.5133 | 61.20 | 2 | 159.2 | 1.8 | 17.0 | 0.3 |
| 5 4 2 | 1.5097 | 61.36 | 2 | 103.8 | 0.7 | 49.4 | 2.3 |
| 1 0 6 | 1.5061 | 61.52 | 2 | 86.9 | 0.5 | 67.4 | 4.3 |
| 2 0 6 | 1.5050 | 61.57 | 2 | 95.2 | 0.6 | 41.7 | 1.6 |
| 0 4 4 | 1.5001 | 61.79 | 2 | 92.1 | 0.6 | 44.4 | 1.8 |
| −2 2 4 | 1.4891 | 62.30 | 2 | 104.7 | 0.7 | 50.5 | 2.4 |
| 5 4 0 | 1.4714 | 63.14 | 2 | 91.7 | 0.5 | 50.1 | 2.3 |
| 4 3 5 | 1.4690 | 63.25 | 2 | 63.0 | 0.3 | 47.1 | 2.0 |
| 5 −1 1 | 1.4656 | 63.42 | 2 | 96.3 | 0.6 | 83.6 | 6.3 |
| 4 5 −1 | 1.4655 | 63.42 | 2 | 376.5 | 9.1 | 132.7 | 15.9 |
| 3 6 0 | 1.4633 | 63.52 | 2 | 138.8 | 1.2 | 48.9 | 2.2 |
| 2 4 −4 | 1.4631 | 63.54 | 2 | 439.7 | 12.4 | 205.3 | 37.9 |
| 0 3 5 | 1.4604 | 63.67 | 2 | 30.9 | 0.1 | 43.4 | 1.7 |
| 2 6 2 | 1.4593 | 63.72 | 2 | 223.3 | 3.2 | 37.4 | 1.3 |
| 2 −3 5 | 1.4584 | 63.76 | 2 | 115.9 | 0.9 | 52.8 | 2.5 |
| 1 −5 3 | 1.4583 | 63.77 | 2 | 110.4 | 0.8 | 51.0 | 2.3 |
| 3 0 −4 | 1.4558 | 63.89 | 2 | 92.2 | 0.5 | 50.3 | 2.3 |
| 2 2 6 | 1.4546 | 63.95 | 2 | 221.2 | 3.1 | 35.2 | 1.1 |
| 2 1 −5 | 1.4522 | 64.07 | 2 | 373.4 | 8.8 | 130.2 | 15.1 |
| 0 0 6 | 1.4507 | 64.14 | 2 | 139.1 | 1.2 | 52.2 | 2.4 |
| 3 0 6 | 1.4478 | 64.29 | 2 | 154.6 | 1.5 | 91.0 | 7.3 |
| 0 6 0 | 1.4457 | 64.39 | 2 | 153.4 | 1.5 | 90.0 | 7.1 |
| 2 −4 4 | 1.4448 | 64.44 | 2 | 54.0 | 0.2 | 43.7 | 1.7 |
| 4 −1 5 | 1.4415 | 64.60 | 2 | 135.6 | 1.1 | 63.2 | 3.5 |
| 2 −5 1 | 1.4354 | 64.91 | 2 | 133.5 | 1.1 | 59.9 | 3.1 |
| 3 2 6 | 1.4294 | 65.22 | 2 | 331.6 | 6.6 | 102.1 | 9.0 |
| 1 6 2 | 1.4276 | 65.31 | 2 | 334.1 | 6.7 | 106.1 | 9.7 |
| 1 6 −2 | 1.4223 | 65.58 | 2 | 132.6 | 1.0 | 68.2 | 4.0 |
| 1 −2 6 | 1.4180 | 65.81 | 2 | 130.4 | 1.0 | 66.8 | 3.8 |
| 5 5 1 | 1.3987 | 66.83 | 2 | 97.3 | 0.5 | 60.9 | 3.1 |
| 0 6 −2 | 1.3924 | 67.18 | 2 | 188.5 | 2.0 | 107.3 | 9.6 |
| 2 −2 6 | 1.3911 | 67.25 | 2 | 189.5 | 2.0 | 109.7 | 10.0 |
| 5 4 4 | 1.3852 | 67.57 | 2 | 437.7 | 10.7 | 144.1 | 17.1 |
| −2 1 5 | 1.3807 | 67.82 | 2 | 92.6 | 0.5 | 60.9 | 3.0 |
| 3 5 −3 | 1.3788 | 67.93 | 2 | 130.3 | 0.9 | 60.1 | 3.0 |
| 5 2 −2 | 1.3736 | 68.22 | 2 | 403.4 | 8.9 | 72.3 | 4.3 |
| 2 3 −5 | 1.3734 | 68.23 | 2 | 130.7 | 0.9 | 58.9 | 2.8 |
| 4 6 2 | 1.3707 | 68.39 | 2 | 345.8 | 6.5 | 18.5 | 0.3 |
| −1 4 4 | 1.3687 | 68.50 | 2 | 435.6 | 10.3 | 143.8 | 16.7 |
| 4 2 6 | 1.3593 | 69.04 | 2 | 148.8 | 1.2 | 58.8 | 2.8 |
| 5 5 3 | 1.3566 | 69.20 | 2 | 18.3 | 0.0 | 74.6 | 4.4 |
| 0 2 6 | 1.3561 | 69.22 | 2 | 343.3 | 6.3 | 16.0 | 0.2 |
| 5 −2 2 | 1.3547 | 69.31 | 2 | 119.6 | 0.8 | 68.3 | 3.7 |
| 0 6 2 | 1.3525 | 69.44 | 2 | 143.8 | 1.1 | 50.2 | 2.0 |
| 5 3 5 | 1.3492 | 69.63 | 2 | 185.8 | 1.8 | 130.4 | 13.5 |
| 3 4 −4 | 1.3465 | 69.79 | 2 | 129.0 | 0.9 | 49.5 | 1.9 |
| 6 1 3 | 1.3444 | 69.91 | 2 | 258.2 | 3.5 | 64.0 | 3.2 |

### Limits

As a test, six supercells were drawn from the harmonic phonons' own distribution of displacements, with zero-point motion. This is the rms force that the harmonic constants miss in them, as a share of the whole, at the first of 100, 300 and 600 K where it passes 40%. The test's supercell is smaller than the phonons', and has harmonic constants of its own. A large share need not shift an element's mean frequency much.

| T (K) | All atoms of F3 | O | P | Cr | Ga | Ru |
| --- | --- | --- | --- | --- | --- | --- |
| 600 | 28% | 29% | 22% | 26% | 41% | 28% |

Texture, absorption, anomalous scattering and diffuse scattering are left out. Each ordering is periodic, so lines that come only from its order would be weaker, broader or absent in a disordered sample. The neutron pattern is the nuclei's alone, with no magnetic lines. For Ga in F3 41% of the rms force isn't harmonic at 600 K, so that element's motion is rough from there. No separate long-range electric term is added to the phonons, so the splitting of longitudinal from transverse optical modes is missing at Γ and rough near it.

The warm cell and its lines' angles use the first run's expansion, which a later run with smaller strains replaced.

## Local structure and the atoms' vibrations of polymorph F3

The phonons here are calculated in the learned interatomic potential that was used for the structure search.

Total scattering and X-ray absorption fine structure see distances between atoms, blurred by vibration. Neighbours tend to move together, so the blur is less than their separate motions would give. For two atoms joined by the unit vector d, the mean square relative displacement is σ² = d·U₁·d + d·U₂·d − 2⟨(d·u₁)(d·u₂)⟩, where U is an atom's own mean square displacement and the last term is summed over all the phonons with their phases.

Polymorph F3's values are those of ordering F3-1 (P1, 60 atoms) alone. It stands for 100% of the weight at 300 K, which is its own and that of any other orderings that weren't calculated and are assigned to it. It is periodic, so disorder among the sites isn't included.

### Polymorph F3

The phonons are the learned potential's, from a supercell of 3420 atoms and a mesh of 8×6×6 wave vectors. Distances are those of its static structure, with no thermal expansion.

#### Near contacts

Each row is a set of contacts that symmetry makes equal, in the first shell of its two elements. Two elements are listed if their shortest distance is within 1.25 times the larger of their nearest-neighbour distances. A shell ends at the widest gap in their distances that begins within 1.35 times the shortest. σ² is in Å². The last column is the share of the two atoms' separate motion at 300 K that their moving together removes.

| Pair | Length (Å) | In the primitive cell | σ² at 20 K | σ² at 100 K | σ² at 200 K | σ² at 300 K | σ² at 450 K | σ² at 600 K | Correlation |
| --- | --- | --- | --- | --- | --- | --- | --- | --- | --- |
| P–O | 1.514 | 1 | 0.0015 | 0.0015 | 0.0015 | 0.0015 | 0.0016 | 0.0018 | 73% |
| P–O | 1.516 | 1 | 0.0015 | 0.0015 | 0.0015 | 0.0015 | 0.0016 | 0.0018 | 74% |
| P–O | 1.516 | 1 | 0.0015 | 0.0015 | 0.0015 | 0.0015 | 0.0016 | 0.0018 | 73% |
| P–O | 1.516 | 1 | 0.0015 | 0.0015 | 0.0015 | 0.0015 | 0.0016 | 0.0018 | 72% |
| P–O | 1.516 | 1 | 0.0015 | 0.0015 | 0.0015 | 0.0015 | 0.0016 | 0.0018 | 73% |
| P–O | 1.517 | 1 | 0.0015 | 0.0015 | 0.0015 | 0.0015 | 0.0016 | 0.0018 | 72% |
| P–O | 1.518 | 1 | 0.0015 | 0.0015 | 0.0015 | 0.0015 | 0.0016 | 0.0018 | 72% |
| P–O | 1.519 | 1 | 0.0015 | 0.0015 | 0.0015 | 0.0015 | 0.0016 | 0.0018 | 72% |
| P–O | 1.532 | 1 | 0.0015 | 0.0015 | 0.0016 | 0.0016 | 0.0017 | 0.0019 | 77% |
| P–O | 1.533 | 1 | 0.0016 | 0.0016 | 0.0016 | 0.0016 | 0.0017 | 0.0019 | 77% |
| P–O | 1.534 | 1 | 0.0016 | 0.0016 | 0.0016 | 0.0016 | 0.0017 | 0.0019 | 78% |
| P–O | 1.534 | 1 | 0.0016 | 0.0016 | 0.0016 | 0.0016 | 0.0017 | 0.0019 | 78% |
| P–O | 1.570 | 1 | 0.0017 | 0.0017 | 0.0017 | 0.0017 | 0.0019 | 0.0021 | 74% |
| P–O | 1.572 | 1 | 0.0017 | 0.0017 | 0.0017 | 0.0018 | 0.0019 | 0.0021 | 73% |
| P–O | 1.573 | 1 | 0.0017 | 0.0017 | 0.0017 | 0.0018 | 0.0019 | 0.0021 | 74% |
| P–O | 1.574 | 1 | 0.0017 | 0.0017 | 0.0017 | 0.0018 | 0.0019 | 0.0022 | 74% |
| Cr–O | 1.879 | 1 | 0.0022 | 0.0022 | 0.0023 | 0.0025 | 0.0030 | 0.0036 | 63% |
| Cr–O | 1.883 | 1 | 0.0022 | 0.0022 | 0.0023 | 0.0025 | 0.0030 | 0.0036 | 63% |
| Cr–O | 1.955 | 1 | 0.0025 | 0.0025 | 0.0027 | 0.0030 | 0.0038 | 0.0047 | 55% |
| Cr–O | 1.958 | 1 | 0.0025 | 0.0025 | 0.0027 | 0.0030 | 0.0038 | 0.0046 | 56% |
| Cr–O | 1.961 | 1 | 0.0026 | 0.0026 | 0.0027 | 0.0031 | 0.0038 | 0.0047 | 56% |
| Cr–O | 1.962 | 1 | 0.0026 | 0.0026 | 0.0028 | 0.0032 | 0.0041 | 0.0050 | 54% |
| Cr–O | 1.971 | 1 | 0.0026 | 0.0027 | 0.0029 | 0.0033 | 0.0042 | 0.0052 | 51% |
| Cr–O | 1.974 | 1 | 0.0026 | 0.0027 | 0.0029 | 0.0033 | 0.0041 | 0.0051 | 52% |
| Cr–O | 2.017 | 1 | 0.0031 | 0.0032 | 0.0036 | 0.0043 | 0.0056 | 0.0071 | 43% |
| Cr–O | 2.019 | 1 | 0.0027 | 0.0028 | 0.0032 | 0.0039 | 0.0051 | 0.0064 | 42% |
| Cr–O | 2.020 | 1 | 0.0027 | 0.0028 | 0.0033 | 0.0039 | 0.0052 | 0.0065 | 42% |
| Cr–O | 2.025 | 1 | 0.0032 | 0.0032 | 0.0037 | 0.0045 | 0.0059 | 0.0074 | 42% |
| Cr–O | 2.027 | 1 | 0.0027 | 0.0028 | 0.0033 | 0.0039 | 0.0052 | 0.0065 | 41% |
| Cr–O | 2.031 | 1 | 0.0027 | 0.0028 | 0.0033 | 0.0040 | 0.0052 | 0.0066 | 41% |
| Cr–O | 2.032 | 1 | 0.0032 | 0.0033 | 0.0038 | 0.0045 | 0.0060 | 0.0076 | 41% |
| Cr–O | 2.040 | 1 | 0.0034 | 0.0035 | 0.0040 | 0.0049 | 0.0065 | 0.0083 | 39% |
| Cr–O | 2.044 | 1 | 0.0033 | 0.0034 | 0.0039 | 0.0047 | 0.0062 | 0.0079 | 39% |
| Cr–O | 2.050 | 1 | 0.0032 | 0.0032 | 0.0037 | 0.0044 | 0.0058 | 0.0073 | 40% |
| Cr–O | 2.051 | 1 | 0.0034 | 0.0036 | 0.0042 | 0.0051 | 0.0069 | 0.0087 | 36% |
| Cr–O | 2.056 | 1 | 0.0032 | 0.0033 | 0.0037 | 0.0045 | 0.0060 | 0.0075 | 40% |
| Cr–O | 2.060 | 1 | 0.0034 | 0.0035 | 0.0041 | 0.0050 | 0.0067 | 0.0086 | 38% |
| Cr–O | 2.069 | 1 | 0.0035 | 0.0036 | 0.0043 | 0.0053 | 0.0071 | 0.0090 | 36% |
| Cr–O | 2.074 | 1 | 0.0028 | 0.0029 | 0.0032 | 0.0038 | 0.0050 | 0.0063 | 45% |
| Cr–O | 2.093 | 1 | 0.0029 | 0.0030 | 0.0034 | 0.0041 | 0.0054 | 0.0068 | 42% |
| Ga–O | 1.771 | 1 | 0.0017 | 0.0017 | 0.0018 | 0.0019 | 0.0022 | 0.0026 | 64% |
| Ga–O | 1.773 | 1 | 0.0017 | 0.0017 | 0.0018 | 0.0019 | 0.0022 | 0.0026 | 64% |
| Ga–O | 1.773 | 1 | 0.0017 | 0.0017 | 0.0018 | 0.0019 | 0.0022 | 0.0026 | 64% |
| Ga–O | 1.779 | 1 | 0.0017 | 0.0017 | 0.0018 | 0.0019 | 0.0022 | 0.0026 | 63% |
| Ga–O | 1.784 | 1 | 0.0017 | 0.0017 | 0.0018 | 0.0019 | 0.0023 | 0.0027 | 62% |
| Ga–O | 1.785 | 1 | 0.0017 | 0.0017 | 0.0018 | 0.0020 | 0.0023 | 0.0027 | 63% |
| Ga–O | 1.785 | 1 | 0.0017 | 0.0017 | 0.0018 | 0.0019 | 0.0023 | 0.0027 | 62% |
| Ga–O | 1.789 | 1 | 0.0017 | 0.0017 | 0.0018 | 0.0020 | 0.0023 | 0.0027 | 62% |
| Ga–O | 1.985 | 1 | 0.0033 | 0.0036 | 0.0046 | 0.0059 | 0.0080 | 0.0103 | 39% |
| Ga–O | 1.991 | 1 | 0.0034 | 0.0038 | 0.0050 | 0.0065 | 0.0090 | 0.0116 | 38% |
| Ga–O | 1.998 | 1 | 0.0034 | 0.0038 | 0.0049 | 0.0063 | 0.0087 | 0.0112 | 33% |
| Ga–O | 2.002 | 1 | 0.0034 | 0.0038 | 0.0049 | 0.0064 | 0.0088 | 0.0114 | 33% |
| Ga–O | 2.010 | 1 | 0.0037 | 0.0043 | 0.0058 | 0.0076 | 0.0106 | 0.0138 | 26% |
| Ga–O | 2.012 | 1 | 0.0038 | 0.0044 | 0.0060 | 0.0080 | 0.0112 | 0.0146 | 22% |
| Ga–O | 2.029 | 1 | 0.0039 | 0.0044 | 0.0060 | 0.0079 | 0.0111 | 0.0144 | 22% |
| Ga–O | 2.041 | 1 | 0.0041 | 0.0048 | 0.0068 | 0.0091 | 0.0129 | 0.0168 | 17% |
| Ga–O | 2.149 | 1 | 0.0045 | 0.0055 | 0.0081 | 0.0112 | 0.0160 | 0.0209 | 23% |
| Ga–O | 2.150 | 1 | 0.0045 | 0.0055 | 0.0081 | 0.0111 | 0.0159 | 0.0208 | 20% |
| Ga–O | 2.198 | 1 | 0.0049 | 0.0063 | 0.0095 | 0.0132 | 0.0190 | 0.0250 | 12% |
| Ga–O | 2.201 | 1 | 0.0050 | 0.0065 | 0.0100 | 0.0139 | 0.0201 | 0.0264 | 9% |
| Ga–O | 2.202 | 1 | 0.0049 | 0.0063 | 0.0096 | 0.0134 | 0.0193 | 0.0254 | 10% |
| Ga–O | 2.206 | 1 | 0.0050 | 0.0065 | 0.0100 | 0.0140 | 0.0202 | 0.0265 | 7% |
| Ga–O | 2.251 | 1 | 0.0053 | 0.0069 | 0.0107 | 0.0151 | 0.0218 | 0.0287 | 2% |
| Ga–O | 2.259 | 1 | 0.0053 | 0.0069 | 0.0108 | 0.0151 | 0.0218 | 0.0287 | −2% |
| Ru–O | 1.932 | 1 | 0.0019 | 0.0019 | 0.0020 | 0.0022 | 0.0026 | 0.0032 | 65% |
| Ru–O | 1.938 | 1 | 0.0019 | 0.0020 | 0.0020 | 0.0022 | 0.0027 | 0.0032 | 65% |
| Ru–O | 1.999 | 1 | 0.0022 | 0.0022 | 0.0024 | 0.0027 | 0.0033 | 0.0041 | 59% |
| Ru–O | 2.001 | 1 | 0.0021 | 0.0021 | 0.0022 | 0.0024 | 0.0030 | 0.0037 | 60% |
| Ru–O | 2.002 | 1 | 0.0021 | 0.0021 | 0.0022 | 0.0025 | 0.0031 | 0.0038 | 61% |
| Ru–O | 2.003 | 1 | 0.0021 | 0.0021 | 0.0022 | 0.0025 | 0.0031 | 0.0038 | 59% |
| Ru–O | 2.005 | 1 | 0.0021 | 0.0021 | 0.0023 | 0.0026 | 0.0032 | 0.0039 | 61% |
| Ru–O | 2.005 | 1 | 0.0021 | 0.0021 | 0.0022 | 0.0025 | 0.0030 | 0.0037 | 60% |
| Ru–O | 2.006 | 1 | 0.0021 | 0.0021 | 0.0023 | 0.0025 | 0.0031 | 0.0038 | 59% |
| Ru–O | 2.014 | 1 | 0.0023 | 0.0023 | 0.0025 | 0.0029 | 0.0036 | 0.0045 | 57% |
| Ru–O | 2.035 | 1 | 0.0023 | 0.0023 | 0.0025 | 0.0029 | 0.0037 | 0.0046 | 53% |
| Ru–O | 2.039 | 1 | 0.0023 | 0.0023 | 0.0026 | 0.0030 | 0.0038 | 0.0047 | 54% |
| Ru–O | 2.057 | 1 | 0.0024 | 0.0025 | 0.0027 | 0.0031 | 0.0040 | 0.0050 | 61% |
| Ru–O | 2.057 | 1 | 0.0031 | 0.0034 | 0.0043 | 0.0054 | 0.0074 | 0.0095 | 39% |
| Ru–O | 2.060 | 1 | 0.0024 | 0.0024 | 0.0026 | 0.0030 | 0.0038 | 0.0048 | 59% |
| Ru–O | 2.062 | 1 | 0.0024 | 0.0024 | 0.0026 | 0.0030 | 0.0038 | 0.0047 | 56% |
| Ru–O | 2.064 | 1 | 0.0025 | 0.0025 | 0.0028 | 0.0033 | 0.0042 | 0.0052 | 62% |
| Ru–O | 2.065 | 1 | 0.0025 | 0.0025 | 0.0027 | 0.0031 | 0.0040 | 0.0050 | 54% |
| Ru–O | 2.066 | 1 | 0.0025 | 0.0025 | 0.0027 | 0.0032 | 0.0040 | 0.0050 | 55% |
| Ru–O | 2.066 | 1 | 0.0025 | 0.0025 | 0.0027 | 0.0032 | 0.0040 | 0.0050 | 60% |
| Ru–O | 2.067 | 1 | 0.0024 | 0.0025 | 0.0027 | 0.0031 | 0.0039 | 0.0048 | 54% |
| Ru–O | 2.068 | 1 | 0.0029 | 0.0031 | 0.0037 | 0.0046 | 0.0061 | 0.0078 | 44% |
| Ru–O | 2.068 | 1 | 0.0025 | 0.0025 | 0.0028 | 0.0032 | 0.0041 | 0.0051 | 57% |
| Ru–O | 2.069 | 1 | 0.0025 | 0.0025 | 0.0027 | 0.0032 | 0.0041 | 0.0050 | 54% |
| Ru–O | 2.070 | 1 | 0.0024 | 0.0025 | 0.0026 | 0.0031 | 0.0039 | 0.0048 | 56% |
| Ru–O | 2.077 | 1 | 0.0025 | 0.0025 | 0.0027 | 0.0031 | 0.0040 | 0.0049 | 54% |
| Ru–O | 2.081 | 1 | 0.0025 | 0.0025 | 0.0028 | 0.0033 | 0.0043 | 0.0053 | 49% |
| Ru–O | 2.092 | 1 | 0.0025 | 0.0026 | 0.0029 | 0.0034 | 0.0044 | 0.0055 | 46% |
| Ru–O | 2.099 | 1 | 0.0023 | 0.0023 | 0.0026 | 0.0030 | 0.0039 | 0.0048 | 54% |
| Ru–O | 2.104 | 1 | 0.0030 | 0.0032 | 0.0038 | 0.0047 | 0.0063 | 0.0080 | 45% |
| Ru–O | 2.106 | 1 | 0.0024 | 0.0024 | 0.0028 | 0.0034 | 0.0044 | 0.0055 | 44% |
| Ru–O | 2.107 | 1 | 0.0024 | 0.0024 | 0.0028 | 0.0034 | 0.0044 | 0.0055 | 44% |
| Ru–O | 2.109 | 1 | 0.0036 | 0.0041 | 0.0055 | 0.0073 | 0.0102 | 0.0132 | 30% |
| Ru–O | 2.110 | 1 | 0.0024 | 0.0024 | 0.0028 | 0.0033 | 0.0043 | 0.0054 | 44% |
| Ru–O | 2.110 | 1 | 0.0032 | 0.0035 | 0.0044 | 0.0057 | 0.0078 | 0.0100 | 38% |
| Ru–O | 2.114 | 1 | 0.0024 | 0.0025 | 0.0028 | 0.0034 | 0.0044 | 0.0055 | 44% |
| Ru–O | 2.114 | 1 | 0.0033 | 0.0035 | 0.0044 | 0.0056 | 0.0077 | 0.0099 | 37% |
| Ru–O | 2.115 | 1 | 0.0024 | 0.0024 | 0.0027 | 0.0032 | 0.0042 | 0.0052 | 53% |
| Ru–O | 2.120 | 1 | 0.0035 | 0.0039 | 0.0050 | 0.0065 | 0.0090 | 0.0117 | 31% |
| Ru–O | 2.125 | 1 | 0.0026 | 0.0026 | 0.0030 | 0.0035 | 0.0046 | 0.0058 | 55% |
| Ru–O | 2.128 | 1 | 0.0035 | 0.0040 | 0.0052 | 0.0068 | 0.0094 | 0.0122 | 32% |
| Ru–O | 2.130 | 1 | 0.0026 | 0.0026 | 0.0030 | 0.0035 | 0.0046 | 0.0058 | 53% |
| Ru–O | 2.134 | 1 | 0.0026 | 0.0027 | 0.0030 | 0.0036 | 0.0047 | 0.0060 | 55% |
| Ru–O | 2.138 | 1 | 0.0026 | 0.0027 | 0.0030 | 0.0036 | 0.0047 | 0.0060 | 49% |
| Ru–O | 2.139 | 1 | 0.0026 | 0.0027 | 0.0030 | 0.0036 | 0.0047 | 0.0059 | 49% |
| Ru–O | 2.140 | 1 | 0.0026 | 0.0027 | 0.0030 | 0.0036 | 0.0047 | 0.0059 | 49% |
| Ru–O | 2.140 | 1 | 0.0027 | 0.0027 | 0.0031 | 0.0037 | 0.0048 | 0.0060 | 52% |
| Ru–O | 2.141 | 1 | 0.0027 | 0.0027 | 0.0031 | 0.0037 | 0.0049 | 0.0061 | 50% |
| Ru–O | 2.143 | 1 | 0.0027 | 0.0028 | 0.0031 | 0.0038 | 0.0050 | 0.0063 | 51% |
| Ru–O | 2.145 | 1 | 0.0027 | 0.0028 | 0.0031 | 0.0038 | 0.0050 | 0.0063 | 52% |
| Ru–O | 2.146 | 1 | 0.0027 | 0.0027 | 0.0031 | 0.0037 | 0.0048 | 0.0061 | 48% |
| Ru–O | 2.151 | 1 | 0.0027 | 0.0027 | 0.0031 | 0.0038 | 0.0049 | 0.0062 | 47% |
| Ru–O | 2.157 | 1 | 0.0028 | 0.0028 | 0.0033 | 0.0040 | 0.0052 | 0.0066 | 47% |
| Ru–O | 2.161 | 1 | 0.0028 | 0.0028 | 0.0033 | 0.0040 | 0.0052 | 0.0066 | 47% |
| Ru–O | 2.162 | 1 | 0.0028 | 0.0029 | 0.0033 | 0.0040 | 0.0053 | 0.0068 | 50% |
| Ru–O | 2.164 | 1 | 0.0028 | 0.0029 | 0.0034 | 0.0041 | 0.0054 | 0.0069 | 50% |
| Ru–O | 2.282 | 1 | 0.0040 | 0.0044 | 0.0058 | 0.0076 | 0.0107 | 0.0138 | 33% |
| Ru–O | 2.294 | 1 | 0.0038 | 0.0041 | 0.0051 | 0.0066 | 0.0092 | 0.0119 | 28% |
| Ru–O | 2.302 | 1 | 0.0043 | 0.0047 | 0.0063 | 0.0084 | 0.0119 | 0.0155 | 28% |
| Ru–O | 2.304 | 1 | 0.0044 | 0.0049 | 0.0066 | 0.0089 | 0.0125 | 0.0163 | 25% |
| Ru–O | 2.308 | 1 | 0.0038 | 0.0040 | 0.0051 | 0.0066 | 0.0092 | 0.0118 | 26% |
| Ru–O | 2.318 | 1 | 0.0039 | 0.0041 | 0.0053 | 0.0068 | 0.0095 | 0.0123 | 24% |
| Ru–O | 2.322 | 1 | 0.0041 | 0.0046 | 0.0060 | 0.0080 | 0.0112 | 0.0146 | 28% |
| Ru–O | 2.327 | 1 | 0.0040 | 0.0043 | 0.0056 | 0.0073 | 0.0102 | 0.0133 | 23% |
| Ru–Ru | 2.378 | 1 | 0.0012 | 0.0013 | 0.0017 | 0.0022 | 0.0031 | 0.0040 | 62% |
| Ru–Ru | 2.381 | 1 | 0.0012 | 0.0013 | 0.0017 | 0.0022 | 0.0031 | 0.0041 | 62% |
| Ru–Ru | 2.382 | 1 | 0.0013 | 0.0014 | 0.0018 | 0.0024 | 0.0033 | 0.0043 | 60% |
| Ru–Ru | 2.388 | 1 | 0.0013 | 0.0014 | 0.0018 | 0.0025 | 0.0035 | 0.0045 | 60% |
| Ru–Ru | 2.618 | 1 | 0.0012 | 0.0014 | 0.0018 | 0.0024 | 0.0034 | 0.0045 | 54% |

Where a shell is narrow, a measurement sees its thermal σ² and the static variance of its lengths added together. By kind, and split at any gap of over 0.2 Å, these are:

| Pair | Contacts in the primitive cell | Mean length (Å) | Static variance (Å²) | Thermal σ² at 20 K (Å²) | At 300 K | Range of lengths (Å) | Range of σ² at 300 K |
| --- | --- | --- | --- | --- | --- | --- | --- |
| P–O | 16 | 1.535 | 0.0005 | 0.0016 | 0.0016 | 1.514 to 1.574 | 0.0015 to 0.0018 |
| Cr–O | 24 | 2.010 | 0.0030 | 0.0029 | 0.0040 | 1.879 to 2.093 | 0.0025 to 0.0053 |
| Ga–O | 24 | 1.997 | 0.0304 | 0.0034 | 0.0075 | 1.771 to 2.259 | 0.0019 to 0.0151 |
| Ru–O | 64 | 2.112 | 0.0082 | 0.0027 | 0.0041 | 1.932 to 2.327 | 0.0022 to 0.0089 |
| Ru–Ru from 2.38 Å | 4 | 2.382 | 0.0000 | 0.0013 | 0.0023 | 2.378 to 2.388 | 0.0022 to 0.0025 |
| Ru–Ru from 2.62 Å | 1 | 2.618 | 0.0000 | 0.0012 | 0.0024 | 2.618 to 2.618 | 0.0024 to 0.0024 |

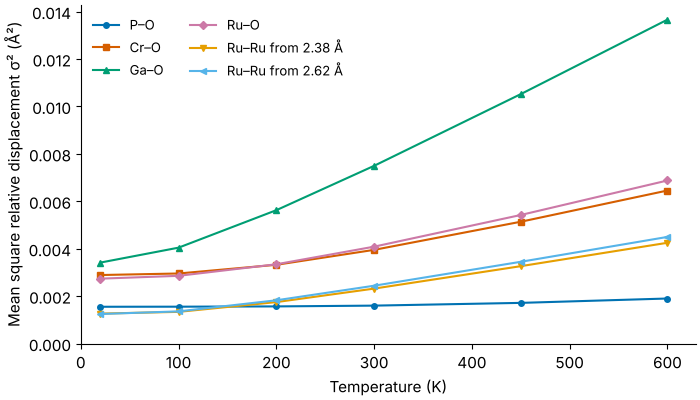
The mean σ² of each kind of near contact in F3. A stiff bond has a small value that rises slowly.

#### Pair distribution

Every pair within 13.5 Å adds a Gaussian of variance σ² at its distance. With ρᵢⱼ(r) the pairs of two elements per Å and per atom, each counted from both of its atoms, ρ the atoms per Å³ and w an element's weight, G(r) = Σ wᵢ·wⱼ·ρᵢⱼ(r)/(⟨w⟩²·r) − 4πr·ρ. Here ρ = 1/10.241. For X-rays w is taken as the atomic number, and for neutrons it is the natural element's scattering length in pymatgen's table. At 300 K, in 1/Å²:

| r (Å) | X-rays | neutrons |
| --- | --- | --- |
| 1.20 | −1.47 | −1.47 |
| 1.30 | −1.60 | −1.60 |
| 1.40 | −1.71 | −1.70 |
| 1.50 | −0.95 | 0.24 |
| 1.60 | −1.60 | −1.11 |
| 1.70 | −1.88 | −1.75 |
| 1.80 | −1.23 | −0.67 |
| 1.90 | −1.14 | −0.93 |
| 2.00 | 1.96 | 2.58 |
| 2.10 | 2.96 | 3.66 |
| 2.20 | −0.33 | 0.05 |
| 2.30 | −1.30 | −1.59 |
| 2.40 | 0.09 | −1.01 |
| 2.50 | −2.21 | 0.18 |
| 2.60 | −2.05 | −0.25 |
| 2.70 | −2.56 | −0.48 |
| 2.80 | −2.88 | −0.99 |
| 2.90 | −2.73 | −1.11 |
| 3.00 | −0.51 | −0.11 |
| 3.10 | 4.18 | 1.54 |
| 3.20 | 3.64 | 1.81 |
| 3.30 | 5.06 | 1.96 |
| 3.40 | 5.42 | 0.56 |
| 3.50 | 4.57 | 0.41 |
| 3.60 | 2.64 | 0.89 |
| 3.70 | 0.47 | 0.73 |
| 3.80 | −0.95 | −0.14 |
| 3.90 | −0.99 | −0.45 |
| 4.00 | −1.91 | −0.87 |
| 4.10 | −2.07 | −0.87 |
| 4.20 | −2.36 | −0.82 |
| 4.30 | −2.79 | −0.83 |
| 4.40 | −1.80 | −0.57 |
| 4.50 | −0.67 | −0.41 |
| 4.60 | −1.37 | −1.27 |
| 4.70 | −2.39 | −1.65 |
| 4.80 | −1.89 | −0.96 |
| 4.90 | 0.40 | 1.08 |
| 5.00 | 1.52 | 2.29 |
| 5.10 | 0.24 | 1.45 |
| 5.20 | −1.27 | 0.06 |
| 5.30 | −1.98 | 0.29 |
| 5.40 | 0.38 | 2.31 |
| 5.50 | 1.98 | 1.64 |
| 5.60 | 3.51 | 0.01 |
| 5.70 | 2.50 | −0.71 |
| 5.80 | 1.51 | −1.47 |
| 5.90 | −0.31 | −2.38 |
| 6.00 | −2.60 | −2.87 |
| 6.10 | −2.15 | −1.91 |
| 6.20 | −0.18 | 0.16 |
| 6.30 | 1.56 | 1.56 |
| 6.40 | 2.69 | 2.06 |
| 6.50 | 3.23 | 1.68 |
| 6.60 | −1.23 | −0.83 |
| 6.70 | −3.61 | −1.21 |
| 6.80 | −0.83 | 0.83 |
| 6.90 | 2.49 | 2.14 |
| 7.00 | 3.78 | 3.15 |
| 7.10 | 2.20 | 2.36 |
| 7.20 | −2.26 | −1.41 |
| 7.30 | −3.64 | −3.21 |
| 7.40 | −1.92 | −1.90 |
| 7.50 | −0.17 | −0.27 |
| 7.60 | 0.29 | 0.14 |
| 7.70 | −1.67 | −0.44 |
| 7.80 | −2.51 | −0.25 |
| 7.90 | −1.27 | −0.61 |
| 8.00 | −1.19 | −1.21 |

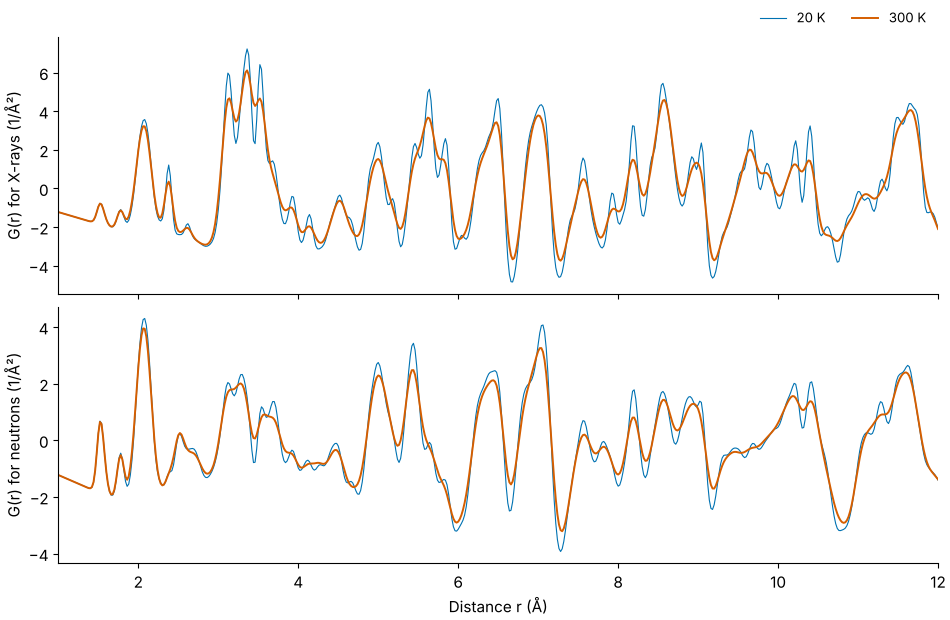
The reduced pair distribution function of F3 at 20 and 300 K, weighted for X-rays and for neutrons. The peaks' widths come from harmonic vibration alone, with no instrument's blur.

#### Kinetic energies and isotopes

An atom's kinetic energy K is half of its share of every mode's energy, and its mean force constant is its mass times its mean square angular frequency. K exceeds the classical 3kT/2 by an amount that, when hot, goes as the force constant over the mass, so among one element's sites the stiffest draws the heavy isotopes most. Modes too soft to count elsewhere are given their classical energy here. For a nominal isotope one unit heavier than the element's mean mass m, whether or not it has one, ln β = (K/kT − 3/2)/(m + 1), to first order in the mass. For the first site below at 300 K that is (63.357/25.852 − 1.5)/(16.00 + 1) = 55.93×10⁻³. Between two phases at equilibrium the difference of their 1000 ln β is the vibrational part of the fractionation, per thousand. In the heaviest elements the nucleus's size matters more.

| Element | Atoms | Nearest neighbour (Å) | K at 20 K (meV) | K at 300 K | K at 600 K | Force constant (N/m) | 1000 ln β at 300 K | At 600 K |
| --- | --- | --- | --- | --- | --- | --- | --- | --- |
| O | 1 | 1.785 | 52.957 | 63.357 | 91.651 | 378 | 55.93 | 16.04 |
| O | 1 | 2.029 | 36.858 | 50.718 | 83.891 | 164 | 27.17 | 7.21 |
| O | 1 | 1.998 | 38.779 | 51.848 | 84.522 | 181 | 29.74 | 7.93 |
| O | 1 | 2.001 | 53.948 | 61.894 | 90.306 | 336 | 52.60 | 14.51 |
| O | 1 | 1.516 | 51.767 | 62.805 | 91.741 | 389 | 54.68 | 16.14 |
| O | 1 | 1.532 | 53.788 | 63.381 | 91.787 | 385 | 55.99 | 16.19 |
| O | 1 | 1.533 | 53.588 | 63.217 | 91.680 | 382 | 55.61 | 16.07 |
| O | 1 | 2.002 | 53.914 | 61.890 | 90.307 | 336 | 52.59 | 14.51 |
| O | 1 | 1.514 | 51.219 | 62.521 | 91.591 | 385 | 54.03 | 15.97 |
| O | 1 | 2.012 | 38.472 | 51.513 | 84.325 | 176 | 28.98 | 7.70 |
| O | 1 | 1.985 | 39.760 | 52.251 | 84.739 | 187 | 30.66 | 8.17 |
| O | 1 | 1.784 | 52.903 | 63.270 | 91.594 | 377 | 55.73 | 15.97 |
| O | 1 | 1.974 | 48.567 | 57.703 | 87.775 | 267 | 43.07 | 11.63 |
| O | 1 | 1.572 | 55.108 | 63.856 | 91.866 | 384 | 57.07 | 16.28 |
| O | 1 | 1.516 | 51.348 | 62.584 | 91.616 | 385 | 54.17 | 16.00 |
| O | 1 | 1.574 | 56.177 | 64.607 | 92.291 | 395 | 58.77 | 16.77 |
| O | 1 | 1.517 | 51.649 | 62.700 | 91.668 | 386 | 54.43 | 16.06 |
| O | 1 | 2.014 | 49.199 | 58.197 | 88.062 | 274 | 44.19 | 11.95 |
| O | 1 | 1.773 | 52.947 | 63.434 | 91.726 | 381 | 56.11 | 16.12 |
| O | 1 | 1.991 | 39.688 | 52.236 | 84.734 | 187 | 30.62 | 8.17 |
| O | 1 | 2.010 | 38.697 | 51.657 | 84.408 | 178 | 29.31 | 7.80 |
| O | 1 | 1.961 | 45.685 | 55.785 | 86.686 | 238 | 38.70 | 10.39 |
| O | 1 | 1.516 | 50.446 | 62.064 | 91.323 | 377 | 52.99 | 15.66 |
| O | 1 | 1.534 | 53.564 | 63.191 | 91.652 | 381 | 55.55 | 16.04 |
| O | 1 | 1.534 | 53.685 | 63.293 | 91.720 | 383 | 55.78 | 16.11 |
| O | 1 | 1.958 | 45.796 | 55.862 | 86.730 | 239 | 38.88 | 10.44 |
| O | 1 | 1.519 | 50.829 | 62.201 | 91.373 | 378 | 53.30 | 15.72 |
| O | 1 | 2.002 | 38.868 | 51.910 | 84.562 | 182 | 29.88 | 7.97 |
| O | 1 | 2.041 | 36.441 | 50.517 | 83.785 | 162 | 26.71 | 7.09 |
| O | 1 | 1.771 | 52.980 | 63.597 | 91.847 | 385 | 56.48 | 16.26 |
| O | 1 | 1.962 | 49.608 | 58.616 | 88.327 | 282 | 45.14 | 12.25 |
| O | 1 | 1.573 | 55.745 | 64.284 | 92.102 | 390 | 58.04 | 16.55 |
| O | 1 | 1.518 | 50.676 | 62.112 | 91.328 | 377 | 53.10 | 15.67 |
| O | 1 | 1.570 | 54.817 | 63.665 | 91.760 | 381 | 56.63 | 16.16 |
| O | 1 | 1.516 | 50.567 | 62.152 | 91.381 | 379 | 53.19 | 15.73 |
| O | 1 | 1.955 | 49.136 | 58.189 | 88.072 | 275 | 44.17 | 11.96 |
| P | 1 | 1.514 | 59.832 | 69.427 | 95.978 | 985 | 37.08 | 11.14 |
| P | 1 | 1.516 | 59.881 | 69.493 | 96.021 | 987 | 37.16 | 11.17 |
| P | 1 | 1.517 | 59.934 | 69.524 | 96.039 | 988 | 37.20 | 11.18 |
| P | 1 | 1.516 | 59.836 | 69.420 | 95.970 | 984 | 37.07 | 11.14 |
| Cr | 1 | 1.974 | 26.760 | 45.404 | 81.001 | 288 | 4.84 | 1.26 |
| Cr | 1 | 1.879 | 29.396 | 46.972 | 81.882 | 364 | 5.98 | 1.58 |
| Cr | 1 | 1.883 | 29.479 | 46.996 | 81.891 | 365 | 6.00 | 1.58 |
| Cr | 1 | 1.955 | 27.161 | 45.634 | 81.128 | 299 | 5.00 | 1.30 |
| Ga | 1 | 1.779 | 20.746 | 44.003 | 80.376 | 322 | 2.86 | 0.77 |
| Ga | 1 | 1.784 | 20.472 | 43.891 | 80.314 | 315 | 2.80 | 0.75 |
| Ga | 1 | 1.773 | 20.498 | 43.967 | 80.364 | 321 | 2.84 | 0.77 |
| Ga | 1 | 1.771 | 20.396 | 44.081 | 80.439 | 330 | 2.90 | 0.79 |
| Ru | 1 | 2.006 | 21.029 | 43.149 | 79.817 | 367 | 1.66 | 0.43 |
| Ru | 1 | 1.938 | 24.377 | 44.745 | 80.690 | 512 | 2.26 | 0.59 |
| Ru | 1 | 1.932 | 24.376 | 44.756 | 80.697 | 513 | 2.27 | 0.60 |
| Ru | 1 | 2.003 | 21.413 | 43.286 | 79.889 | 379 | 1.71 | 0.44 |
| Ru | 1 | 2.014 | 21.218 | 43.293 | 79.896 | 380 | 1.71 | 0.44 |
| Ru | 1 | 2.002 | 21.387 | 43.285 | 79.888 | 378 | 1.71 | 0.44 |
| Ru | 1 | 2.005 | 20.937 | 43.113 | 79.798 | 364 | 1.64 | 0.42 |
| Ru | 1 | 1.999 | 21.585 | 43.461 | 79.988 | 395 | 1.77 | 0.46 |
| Ru | 1 | 2.066 | 20.823 | 43.037 | 79.754 | 356 | 1.61 | 0.42 |
| Ru | 1 | 2.060 | 20.512 | 42.931 | 79.698 | 347 | 1.57 | 0.41 |
| Ru | 1 | 2.057 | 20.277 | 42.838 | 79.650 | 339 | 1.54 | 0.40 |
| Ru | 1 | 2.062 | 20.953 | 43.083 | 79.778 | 360 | 1.63 | 0.42 |

### Limits

As a test, six supercells were drawn from the harmonic phonons' own distribution of displacements, with zero-point motion. This is the rms force that the harmonic constants miss in them, as a share of the whole, at the first of 100, 300 and 600 K where it passes 40%. The test's supercell is smaller than the phonons', and has harmonic constants of its own. A large share need not shift an element's mean frequency much.

| T (K) | All atoms of F3 | O | P | Cr | Ga | Ru |
| --- | --- | --- | --- | --- | --- | --- |
| 600 | 28% | 29% | 22% | 26% | 41% | 28% |

The motion is harmonic, so the peaks are symmetric. These values have no error bar of their own. The potential has no spins, so magnetic order, its heat capacity and its coupling to the lattice are left out. For Ga in F3 41% of the rms force isn't harmonic at 600 K, so that element's motion is rough from there. No separate long-range electric term is added to the phonons, so the splitting of longitudinal from transverse optical modes is missing at Γ and rough near it.

## Carrier masses of CrGaPRu3O9 (F3)

The bands are VASP's, in r²SCAN, with a Hubbard U where the polymorph has one.

The values are those of state F3-1, which stands for the polymorph.

### The bands

The cell, in Å, is the one relaxed in r²SCAN+rVV10, with 60 atoms. Tensors below are in its Cartesian frame, directions in square brackets are the nearest short multiples of its vectors, within 8°, and k-points are fractions of its reciprocal vectors.

```
    8.2202    -0.0011    -0.0033
    2.6997     8.6366     0.0160
    2.5129    -0.3529     8.7262
```

The density was found in r²SCAN+U without spin–orbit coupling, in VASP, with plane waves to 500 eV on a 4×3×3 mesh. rVV10, which serves the forces, is left out. U − J is 2.3 eV on Cr d, as fixed by matching HSE06's moment in this compound; 1.2 eV on Ru d, as fixed by matching half of HSE06's gap in this compound. The moments were started parallel, which needn't be the lowest order, and the cell ended with 22.0 μB. The relaxed orderings of this polymorph have up to 24 in as many atoms, but this ordering had no larger a moment when it was relaxed than it has here. That state is kept at every temperature. That parts the two spins' edges by 228 meV for holes and 124 meV for electrons. Once heat disorders the moments both spins would count alike, which can double a band's effective density of states and add up to (k/e) ln 2 to the size of its Seebeck coefficient.

VASP printed these iterations, with the energy, its change and the residuals:

```
       N       E                     dE             d eps       ncg     rms          rms(c)
DAV:   1     0.113304531290E+05    0.11330E+05   -0.26218E+05 27945   0.199E+03
DAV:   2     0.109841783422E+04   -0.10232E+05   -0.97647E+04 27435   0.103E+03
DAV:   3    -0.804722517674E+03   -0.19031E+04   -0.17635E+04 46830   0.408E+02
DAV:   4    -0.102766955121E+04   -0.22295E+03   -0.20906E+03 52410   0.190E+02
DAV:   5    -0.104820377165E+04   -0.20534E+02   -0.18845E+02 52395   0.466E+01
DAV:   6    -0.105184203402E+04   -0.36383E+01   -0.33813E+01 52440   0.155E+01    0.731E+01
DAV:   7    -0.744934892688E+03    0.30691E+03   -0.23724E+02 46845   0.747E+01    0.467E+01
DAV:   8    -0.741675857090E+03    0.32590E+01   -0.97104E+01 48840   0.464E+01    0.395E+01
DAV:   9    -0.736250872675E+03    0.54250E+01   -0.33963E+01 48585   0.219E+01    0.248E+01
DAV:  10    -0.738465366837E+03   -0.22145E+01   -0.65654E+00 48795   0.110E+01    0.203E+01
DAV:  11    -0.740651751425E+03   -0.21864E+01   -0.18214E+00 48900   0.836E+00    0.148E+01
DAV:  12    -0.742089726379E+03   -0.14380E+01   -0.24064E+00 48660   0.909E+00    0.659E+00
DAV:  13    -0.742464296400E+03   -0.37457E+00   -0.52805E-01 50025   0.355E+00    0.342E+00
DAV:  14    -0.742666821966E+03   -0.20253E+00   -0.22426E-01 50955   0.355E+00    0.146E+00
DAV:  15    -0.742676049871E+03   -0.92279E-02   -0.38884E-02 49485   0.101E+00    0.121E+00
DAV:  16    -0.742678940835E+03   -0.28910E-02   -0.16310E-02 49845   0.967E-01    0.849E-01
DAV:  17    -0.742679956627E+03   -0.10158E-02   -0.81906E-03 48150   0.454E-01    0.462E-01
DAV:  18    -0.742680451974E+03   -0.49535E-03   -0.34178E-03 48270   0.230E-01    0.225E-01
DAV:  19    -0.742680523619E+03   -0.71646E-04   -0.10324E-03 34035   0.170E-01    0.134E-01
DAV:  20    -0.742680690883E+03   -0.16726E-03   -0.66966E-04 27840   0.139E-01    0.894E-02
DAV:  21    -0.742680812868E+03   -0.12198E-03   -0.42569E-04 25275   0.995E-02    0.707E-02
DAV:  22    -0.742680932857E+03   -0.11999E-03   -0.53861E-04 26475   0.894E-02    0.598E-02
DAV:  23    -0.742681084969E+03   -0.15211E-03   -0.14576E-03 28740   0.101E-01    0.488E-02
DAV:  24    -0.742681210479E+03   -0.12551E-03   -0.95000E-04 29370   0.985E-02    0.360E-02
DAV:  25    -0.742681264207E+03   -0.53728E-04   -0.11196E-03 28515   0.866E-02    0.265E-02
DAV:  26    -0.742681303522E+03   -0.39315E-04   -0.57106E-04 25830   0.797E-02    0.208E-02
DAV:  27    -0.742681327869E+03   -0.24347E-04   -0.86537E-05 19260   0.664E-02    0.162E-02
DAV:  28    -0.742681332711E+03   -0.48420E-05   -0.64064E-05 18285   0.586E-02
   1 F= -.74268133E+03 E0= -.74268133E+03  d E =-.492604E-11  mag=    21.9997
```

Transport needs the bands' slopes within a few kT of each edge, which a uniform mesh smooths over where a valley is narrow. So the levels were found on a 6×6×6 mesh. No band bends sharply enough near an edge to need a finer spacing there. The mesh has 112 distinct k-points. 40 valence and 17 conduction levels come within 1.2 eV of the edges, and BoltzTraP2 fitted each by a Fourier series that reaches 97 Å in real space. The density, the levels and the fit took 10868 s on 60 CPUs (AMD EPYC).

These are the levels in eV that VASP returned at those k-points, beginning with the nearest to either edge. V1 is the highest valence level and C1 the lowest conduction level.

| k | V3 | V2 | V1 | C1 | C2 | C3 |
| --- | --- | --- | --- | --- | --- | --- |
| (0, 0, 0.5) | 7.9401 | 7.9599 | 8.1299 | 8.7866 | 8.9251 | 9.1380 |
| (0, 0.333, 0.333) | 7.9414 | 7.9709 | 8.1326 | 8.8247 | 8.9189 | 9.1168 |
| (0, 0.333, 0.5) | 7.9418 | 7.9824 | 8.1304 | 8.8185 | 8.9143 | 9.1229 |
| (0, 0.167, 0.5) | 7.9418 | 7.9673 | 8.1302 | 8.7972 | 8.9216 | 9.1331 |
| (0, 0.5, 0.5) | 7.9407 | 7.9896 | 8.1302 | 8.8292 | 8.9106 | 9.1176 |
| (0, 0.167, 0.333) | 7.9450 | 7.9553 | 8.1295 | 8.8056 | 8.9251 | 9.1200 |
| (0, 0.5, 0.333) | 7.9410 | 7.9788 | 8.1292 | 8.8273 | 8.9136 | 9.1262 |
| (0, 0, 0.333) | 7.9428 | 7.9532 | 8.1230 | 8.7903 | 8.9259 | 9.1322 |
| (0.167, 0.5, −0.167) | 7.9565 | 7.9699 | 8.1290 | 8.8144 | 8.9217 | 9.1363 |
| (0.167, −0.333, −0.333) | 7.9559 | 7.9697 | 8.1286 | 8.8345 | 8.9201 | 9.1116 |
| (0.167, 0.167, −0.333) | 7.9479 | 7.9816 | 8.1130 | 8.7915 | 8.9265 | 9.1314 |
| (0.167, 0.333, 0.333) | 7.9576 | 7.9777 | 8.1279 | 8.8139 | 8.9255 | 9.1190 |
| (0.167, 0.5, −0.333) | 7.9643 | 7.9800 | 8.1279 | 8.8196 | 8.9171 | 9.1233 |
| (0, 0.333, 0.167) | 7.9395 | 7.9572 | 8.1277 | 8.8240 | 8.9227 | 9.1267 |
| (0, 0.5, 0.167) | 7.9381 | 7.9631 | 8.1276 | 8.8235 | 8.9184 | 9.1412 |
| (0, 0.5, 0) | 7.9346 | 7.9579 | 8.1269 | 8.8216 | 8.9203 | 9.1474 |
| (0.167, 0.5, 0) | 7.9505 | 7.9641 | 8.1267 | 8.8153 | 8.9241 | 9.1440 |
| (0.167, 0.333, 0.167) | 7.9490 | 7.9738 | 8.1264 | 8.8116 | 8.9277 | 9.1247 |
| (0.167, 0.333, 0.5) | 7.9601 | 7.9856 | 8.1254 | 8.8073 | 8.9213 | 9.1234 |
| (0, 0.167, −0.333) | 7.9474 | 7.9592 | 8.1198 | 8.7942 | 8.9205 | 9.1399 |
| (0.167, 0.167, 0.333) | 7.9474 | 7.9704 | 8.1246 | 8.8026 | 8.9296 | 9.1202 |
| (0.167, 0.167, 0.5) | 7.9522 | 7.9738 | 8.1243 | 8.7950 | 8.9270 | 9.1300 |
| (0.167, 0.5, 0.5) | 7.9566 | 7.9914 | 8.1243 | 8.8258 | 8.9158 | 9.1177 |
| (0.167, 0.167, −0.167) | 7.9375 | 7.9816 | 8.1040 | 8.7952 | 8.9283 | 9.1231 |
| (0.167, −0.333, −0.167) | 7.9488 | 7.9592 | 8.1242 | 8.8323 | 8.9249 | 9.1219 |
| (0, 0.333, −0.333) | 7.9460 | 7.9726 | 8.1230 | 8.8122 | 8.9143 | 9.1369 |
| (0.167, 0.333, 0) | 7.9470 | 7.9744 | 8.1228 | 8.8030 | 8.9266 | 9.1338 |
| (0.167, −0.333, 0.5) | 7.9501 | 7.9818 | 8.1223 | 8.8326 | 8.9163 | 9.1189 |
| (0.167, 0.333, −0.167) | 7.9517 | 7.9812 | 8.1191 | 8.7972 | 8.9235 | 9.1366 |
| (0.167, 0, 0.5) | 7.9444 | 7.9647 | 8.1222 | 8.8013 | 8.9271 | 9.1312 |
| (0.167, 0.5, 0.167) | 7.9502 | 7.9697 | 8.1220 | 8.8215 | 8.9229 | 9.1404 |
| (0.167, −0.167, −0.333) | 7.9449 | 7.9636 | 8.1218 | 8.8272 | 8.9261 | 9.1097 |
| (0, 0, 0.167) | 7.9288 | 7.9534 | 8.1099 | 8.7979 | 8.9263 | 9.1186 |
| (0.167, −0.167, 0.5) | 7.9473 | 7.9657 | 8.1213 | 8.8205 | 8.9219 | 9.1256 |
| (0, 0.333, 0) | 7.9368 | 7.9526 | 8.1210 | 8.8173 | 8.9218 | 9.1409 |
| (0.167, 0.5, 0.333) | 7.9519 | 7.9845 | 8.1205 | 8.8268 | 8.9193 | 9.1268 |
| (0.167, 0.333, −0.333) | 7.9632 | 7.9840 | 8.1203 | 8.7992 | 8.9203 | 9.1320 |
| (0, 0.167, −0.167) | 7.9369 | 7.9529 | 8.1098 | 8.7992 | 8.9220 | 9.1357 |
| (0, 0.167, 0.167) | 7.9361 | 7.9509 | 8.1188 | 8.8110 | 8.9267 | 9.1136 |
| (0.333, 0.5, 0) | 7.9606 | 8.0012 | 8.1188 | 8.8081 | 8.9331 | 9.1373 |
| (0, 0.333, −0.167) | 7.9422 | 7.9570 | 8.1187 | 8.8118 | 8.9182 | 9.1449 |
| (0.333, 0.333, −0.167) | 7.9593 | 8.0116 | 8.1036 | 8.8016 | 8.9334 | 9.1293 |
| (0, 0, 0) | 7.9246 | 7.9513 | 8.1039 | 8.8018 | 8.9260 | 9.1115 |
| (0.333, 0.5, −0.167) | 7.9632 | 8.0077 | 8.1175 | 8.8089 | 8.9311 | 9.1302 |
| (0.167, 0.167, 0) | 7.9345 | 7.9751 | 8.1060 | 8.8026 | 8.9300 | 9.1130 |
| (0.167, 0.167, 0.167) | 7.9351 | 7.9735 | 8.1152 | 8.8066 | 8.9307 | 9.1113 |
| (0.167, 0, −0.333) | 7.9376 | 7.9716 | 8.1139 | 8.8046 | 8.9293 | 9.1209 |
| (0.167, 0, 0.333) | 7.9385 | 7.9632 | 8.1145 | 8.8055 | 8.9274 | 9.1290 |
| (0.333, 0.333, −0.333) | 7.9696 | 8.0057 | 8.1024 | 8.8051 | 8.9314 | 9.1287 |
| (0.333, 0.333, 0) | 7.9579 | 8.0076 | 8.1097 | 8.8052 | 8.9363 | 9.1233 |
| (0.167, −0.333, 0) | 7.9435 | 7.9531 | 8.1135 | 8.8287 | 8.9249 | 9.1383 |
| (0.333, 0.5, 0.167) | 7.9629 | 7.9970 | 8.1127 | 8.8142 | 8.9326 | 9.1361 |
| (0.333, 0.5, −0.333) | 7.9762 | 8.0034 | 8.1126 | 8.8159 | 8.9286 | 9.1214 |
| (0.5, 0.5, 0) | 7.9701 | 8.0193 | 8.1108 | 8.8070 | 8.9382 | 9.1334 |
| (0.333, −0.333, −0.167) | 7.9520 | 7.9963 | 8.1124 | 8.8299 | 8.9320 | 9.1159 |
| (0.333, 0.333, 0.167) | 7.9578 | 8.0057 | 8.1122 | 8.8128 | 8.9371 | 9.1165 |
| (0.333, −0.333, −0.333) | 7.9653 | 7.9936 | 8.1121 | 8.8345 | 8.9282 | 9.1096 |
| (0, 0.167, 0) | 7.9315 | 7.9497 | 8.1093 | 8.8074 | 8.9247 | 9.1225 |
| (0.167, −0.333, 0.333) | 7.9457 | 7.9760 | 8.1103 | 8.8294 | 8.9173 | 9.1357 |
| (0.333, 0.333, 0.333) | 7.9675 | 8.0004 | 8.1102 | 8.8167 | 8.9358 | 9.1153 |
| (0.167, −0.167, −0.167) | 7.9350 | 7.9597 | 8.1095 | 8.8326 | 8.9299 | 9.1046 |
| (0.5, 0.5, 0.167) | 7.9703 | 8.0199 | 8.1058 | 8.8106 | 8.9377 | 9.1305 |
| (0.333, 0.167, −0.333) | 7.9509 | 7.9991 | 8.0916 | 8.8114 | 8.9336 | 9.1261 |
| (0.167, −0.167, 0.333) | 7.9448 | 7.9602 | 8.1075 | 8.8194 | 8.9213 | 9.1366 |
| (0.167, 0, −0.167) | 7.9283 | 7.9707 | 8.0993 | 8.8124 | 8.9316 | 9.1061 |
| (0.333, 0.333, 0.5) | 7.9790 | 7.9937 | 8.1063 | 8.8126 | 8.9328 | 9.1216 |
| (0.333, 0.5, 0.5) | 7.9835 | 7.9955 | 8.1068 | 8.8223 | 8.9288 | 9.1191 |
| (0.167, 0, 0.167) | 7.9262 | 7.9644 | 8.0996 | 8.8131 | 8.9289 | 9.1154 |
| (0.167, −0.333, 0.167) | 7.9428 | 7.9609 | 8.1060 | 8.8275 | 8.9211 | 9.1445 |
| (0.333, 0.5, 0.333) | 7.9787 | 7.9935 | 8.1055 | 8.8214 | 8.9309 | 9.1268 |
| (0.333, 0.167, −0.167) | 7.9440 | 8.0036 | 8.0843 | 8.8142 | 8.9367 | 9.1143 |
| (0.333, −0.333, 0) | 7.9495 | 7.9871 | 8.1048 | 8.8260 | 8.9327 | 9.1315 |
| (0.333, 0.167, 0.5) | 7.9577 | 7.9896 | 8.1011 | 8.8152 | 8.9335 | 9.1244 |
| (0.5, 0.333, −0.167) | 7.9619 | 8.0118 | 8.0894 | 8.8155 | 8.9367 | 9.1341 |
| (0.167, 0, 0) | 7.9259 | 7.9641 | 8.0929 | 8.8167 | 8.9309 | 9.1032 |
| (0.5, 0.333, 0) | 7.9618 | 8.0136 | 8.0989 | 8.8167 | 8.9391 | 9.1236 |
| (0.333, −0.333, 0.5) | 7.9717 | 7.9884 | 8.1024 | 8.8350 | 8.9258 | 9.1195 |
| (0.333, −0.167, −0.333) | 7.9466 | 7.9861 | 8.1016 | 8.8436 | 8.9303 | 9.1038 |
| (0.5, 0.333, 0.167) | 7.9622 | 8.0173 | 8.1015 | 8.8226 | 8.9392 | 9.1126 |
| (0.5, 0.5, 0.333) | 7.9779 | 8.0141 | 8.0960 | 8.8181 | 8.9368 | 9.1239 |
| (0.333, 0.167, 0.333) | 7.9474 | 7.9965 | 8.1004 | 8.8219 | 8.9360 | 9.1116 |
| (0.5, 0.333, −0.333) | 7.9695 | 8.0070 | 8.0828 | 8.8202 | 8.9348 | 9.1330 |
| (0.333, 0.167, 0) | 7.9443 | 7.9993 | 8.0864 | 8.8208 | 8.9391 | 9.1011 |
| (0.333, −0.167, 0.5) | 7.9541 | 7.9791 | 8.0973 | 8.8392 | 8.9265 | 9.1217 |
| (0.5, 0.5, 0.5) | 7.9864 | 8.0045 | 8.0912 | 8.8222 | 8.9367 | 9.1203 |
| (0.5, 0.333, 0.333) | 7.9692 | 8.0116 | 8.0972 | 8.8276 | 8.9373 | 9.1113 |
| (0.333, 0, 0.5) | 7.9453 | 7.9811 | 8.0965 | 8.8290 | 8.9302 | 9.1245 |
| (0.167, −0.167, 0) | 7.9320 | 7.9522 | 8.0964 | 8.8306 | 8.9284 | 9.1171 |
| (0.167, −0.167, 0.167) | 7.9344 | 7.9546 | 8.0948 | 8.8242 | 8.9240 | 9.1332 |
| (0.333, 0.167, 0.167) | 7.9432 | 8.0002 | 8.0928 | 8.8247 | 8.9384 | 9.1000 |
| (0.333, −0.333, 0.167) | 7.9549 | 7.9825 | 8.0936 | 8.8267 | 8.9295 | 9.1416 |
| (0.333, −0.167, −0.167) | 7.9361 | 7.9879 | 8.0933 | 8.8465 | 8.9352 | 9.0964 |
| (0.5, 0.333, 0.5) | 7.9771 | 8.0016 | 8.0882 | 8.8263 | 8.9354 | 9.1212 |
| (0.333, 0, −0.333) | 7.9387 | 7.9891 | 8.0913 | 8.8310 | 8.9328 | 9.1132 |
| (0.333, −0.333, 0.333) | 7.9673 | 7.9859 | 8.0910 | 8.8312 | 8.9264 | 9.1359 |
| (0.5, 0.167, −0.333) | 7.9513 | 7.9986 | 8.0707 | 8.8328 | 8.9330 | 9.1294 |
| (0.333, 0, 0.333) | 7.9359 | 7.9857 | 8.0862 | 8.8334 | 8.9315 | 9.1200 |
| (0.5, 0.167, 0.333) | 7.9507 | 8.0016 | 8.0856 | 8.8412 | 8.9356 | 9.1052 |
| (0.5, 0.167, −0.167) | 7.9453 | 8.0003 | 8.0680 | 8.8343 | 8.9371 | 9.1182 |
| (0.5, 0.167, 0.5) | 7.9569 | 7.9931 | 8.0823 | 8.8361 | 8.9327 | 9.1226 |
| (0.333, −0.167, 0.333) | 7.9473 | 7.9804 | 8.0815 | 8.8379 | 8.9267 | 9.1329 |
| (0.333, −0.167, 0) | 7.9351 | 7.9780 | 8.0815 | 8.8446 | 8.9355 | 9.1077 |
| (0.333, 0, −0.167) | 7.9319 | 7.9911 | 8.0792 | 8.8380 | 8.9375 | 9.0961 |
| (0.5, 0.167, 0.167) | 7.9454 | 8.0065 | 8.0803 | 8.8431 | 8.9397 | 9.0942 |
| (0.5, 0.167, 0) | 7.9456 | 8.0000 | 8.0743 | 8.8396 | 8.9408 | 9.1004 |
| (0.333, 0, 0.167) | 7.9311 | 7.9861 | 8.0736 | 8.8400 | 8.9352 | 9.1036 |
| (0.5, 0, 0.5) | 7.9457 | 7.9879 | 8.0793 | 8.8418 | 8.9312 | 9.1229 |
| (0.333, −0.167, 0.167) | 7.9378 | 7.9774 | 8.0738 | 8.8403 | 8.9307 | 9.1260 |
| (0.333, 0, 0) | 7.9324 | 7.9837 | 8.0723 | 8.8426 | 8.9386 | 9.0911 |
| (0.5, 0, 0.333) | 7.9408 | 7.9953 | 8.0723 | 8.8445 | 8.9334 | 9.1141 |
| (0.5, 0, 0.167) | 7.9366 | 7.9978 | 8.0632 | 8.8504 | 8.9386 | 9.0957 |
| (0.5, 0, 0) | 7.9376 | 7.9917 | 8.0622 | 8.8537 | 8.9417 | 9.0862 |

BoltzTraP2 returned 8.1329 eV for the valence band's top and 8.7866 eV for the conduction band's bottom. Their difference is a gap of 0.654 eV, against 0.442 eV in the run that relaxed the cell, which had rVV10 and other settings, and no Hubbard term. The gap is left as it is, with no hybrid's correction.

A series can swing between its points, so 36 further k-points beside the edges were calculated and kept out of the fit:

| k | V1 calculated | V1 fitted | C1 calculated | C1 fitted |
| --- | --- | --- | --- | --- |
| (0.005, −0.012, 0.326) | 8.1221 | 8.1221 | 8.7902 | 8.7902 |
| (−0.026, −0.009, 0.352) | 8.1235 | 8.1236 | 8.7895 | 8.7895 |
| (−0.016, 0.032, 0.286) | 8.1202 | 8.1203 | 8.7947 | 8.7947 |
| (−0.068, 0.059, 0.371) | 8.1255 | 8.1255 | 8.7973 | 8.7973 |
| (0.005, −0.012, 0.493) | 8.1298 | 8.1299 | 8.7867 | 8.7867 |
| (−0.026, −0.009, −0.481) | 8.1297 | 8.1297 | 8.7869 | 8.7870 |
| (−0.016, 0.032, 0.453) | 8.1295 | 8.1296 | 8.7882 | 8.7883 |
| (−0.068, 0.059, −0.462) | 8.1278 | 8.1278 | 8.7929 | 8.7929 |
| (0.005, 0.155, 0.493) | 8.1304 | 8.1304 | 8.7957 | 8.7957 |
| (−0.026, 0.158, −0.481) | 8.1291 | 8.1291 | 8.7982 | 8.7982 |
| (−0.016, 0.199, 0.453) | 8.1315 | 8.1315 | 8.8051 | 8.8052 |
| (−0.068, 0.226, −0.462) | 8.1267 | 8.1266 | 8.8116 | 8.8117 |
| (0.005, 0.155, −0.341) | 8.1203 | 8.1204 | 8.7928 | 8.7928 |
| (−0.026, 0.158, −0.315) | 8.1179 | 8.1179 | 8.7967 | 8.7967 |
| (−0.016, 0.199, −0.38) | 8.1231 | 8.1230 | 8.7993 | 8.7993 |
| (−0.068, 0.226, −0.295) | 8.1145 | 8.1145 | 8.8095 | 8.8095 |
| (0.005, 0.322, 0.326) | 8.1325 | 8.1325 | 8.8235 | 8.8235 |
| (−0.026, 0.325, 0.352) | 8.1328 | 8.1328 | 8.8257 | 8.8257 |
| (−0.016, 0.365, 0.286) | 8.1320 | 8.1319 | 8.8281 | 8.8280 |
| (−0.068, 0.392, 0.371) | 8.1322 | 8.1322 | 8.8306 | 8.8304 |
| (0.005, 0.322, 0.493) | 8.1306 | 8.1307 | 8.8169 | 8.8170 |
| (−0.026, 0.325, −0.481) | 8.1292 | 8.1292 | 8.8193 | 8.8193 |
| (−0.016, 0.365, 0.453) | 8.1315 | 8.1316 | 8.8251 | 8.8250 |
| (−0.068, 0.392, −0.462) | 8.1273 | 8.1273 | 8.8280 | 8.8279 |
| (0.005, 0.488, 0.493) | 8.1302 | 8.1302 | 8.8292 | 8.8291 |
| (−0.026, 0.491, −0.481) | 8.1298 | 8.1299 | 8.8293 | 8.8292 |
| (−0.016, −0.468, 0.453) | 8.1298 | 8.1299 | 8.8276 | 8.8275 |
| (−0.068, −0.441, −0.462) | 8.1294 | 8.1296 | 8.8256 | 8.8256 |
| (0.171, 0.155, 0.493) | 8.1240 | 8.1240 | 8.7954 | 8.7954 |
| (0.14, 0.158, −0.481) | 8.1253 | 8.1253 | 8.7925 | 8.7925 |
| (0.15, 0.199, 0.453) | 8.1275 | 8.1275 | 8.7977 | 8.7977 |
| (0.099, 0.226, −0.462) | 8.1269 | 8.1270 | 8.7956 | 8.7957 |
| (0.171, 0.155, −0.341) | 8.1128 | 8.1129 | 8.7921 | 8.7921 |
| (0.14, 0.158, −0.315) | 8.1134 | 8.1135 | 8.7902 | 8.7902 |
| (0.15, 0.199, −0.38) | 8.1185 | 8.1185 | 8.7913 | 8.7914 |
| (0.099, 0.226, −0.295) | 8.1168 | 8.1170 | 8.7917 | 8.7917 |

Over all the bands, weighted by how near each level is to its edge, the root mean square miss is 0.3 meV. The series doesn't overshoot the calculated edges.

### Valleys and band edges

A valley is a minimum of a band's distance from the gap. Minima with a barrier of under 15 meV between them count as one valley, which is placed at a point of symmetry if it holds one, and its depth is that of its lowest point. These lie within 0.3 eV of their edge. Copies are those that symmetry makes, less any that are joined in that way, and more copies or bands hold more carriers at the same energy. Each band here holds one electron to a cell, since the two spins are counted apart.

| Carriers | k | Depth (eV) | Copies | Bands |
| --- | --- | --- | --- | --- |
| holes | (0, 0.5, 0.5) | 0.000 | 1 | 1 |
| holes | (0.5, 0.5, 0) | 0.112 | 1 | 1 |
| holes | (0.5, 0.5, 0.5) | 0.146 | 1 | 2 |
| holes | (0, 0.5, 0.5) | 0.228 | 1 | 2 |
| holes | (0, 0.5, 0.5) | 0.279 | 1 | 1 |
| electrons | (0, 0, 0.5) | 0.000 | 1 | 1 |
| electrons | (0, 0.5, 0.5) | 0.124 | 1 | 1 |
| electrons | (0.5, 0, 0) | 0.300 | 1 | 1 |

The highest valence band is 0.07 eV wide among the calculated points, and the lowest conduction band 0.07 eV.

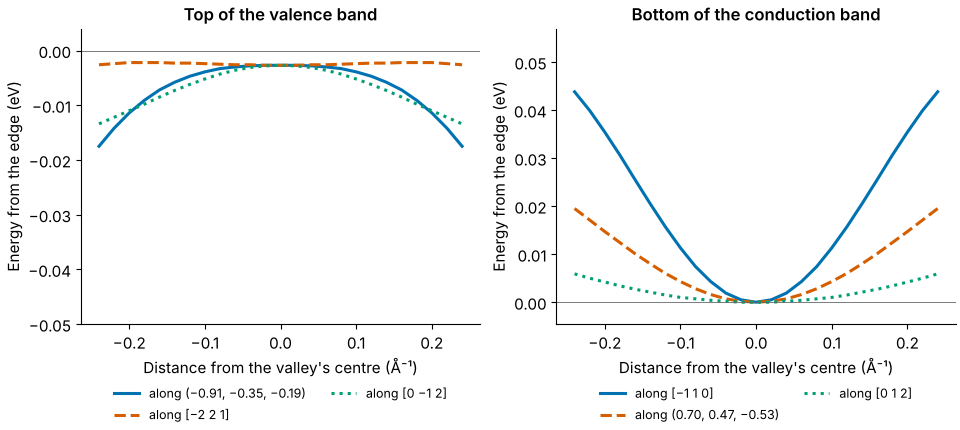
The interpolated bands of CrGaPRu3O9 (F3) near each edge, in r²SCAN+U, along the three principal axes of that side's conductivity. Thick lines are the band at the edge, and thin ones any of the next three that come into view. The two panels have their own scales.

The band at the holes' edge, in eV from that edge, through k = (0, 0.5, 0.5):

| Distance (Å⁻¹) | Along (−0.91, −0.35, −0.19) | Along [−2 2 1] | Along [0 −1 2] |
| --- | --- | --- | --- |
| −0.24 | −0.0175 | −0.0026 | −0.0134 |
| −0.22 | −0.0142 | −0.0024 | −0.0122 |
| −0.20 | −0.0114 | −0.0022 | −0.0110 |
| −0.18 | −0.0091 | −0.0022 | −0.0098 |
| −0.16 | −0.0072 | −0.0022 | −0.0085 |
| −0.14 | −0.0058 | −0.0023 | −0.0073 |
| −0.12 | −0.0047 | −0.0023 | −0.0062 |
| −0.10 | −0.0039 | −0.0024 | −0.0052 |
| −0.08 | −0.0033 | −0.0025 | −0.0043 |
| −0.06 | −0.0030 | −0.0026 | −0.0036 |
| −0.04 | −0.0028 | −0.0026 | −0.0031 |
| −0.02 | −0.0027 | −0.0027 | −0.0028 |
| 0.00 | −0.0027 | −0.0027 | −0.0027 |
| 0.02 | −0.0027 | −0.0027 | −0.0028 |
| 0.04 | −0.0028 | −0.0026 | −0.0031 |
| 0.06 | −0.0030 | −0.0026 | −0.0036 |
| 0.08 | −0.0033 | −0.0025 | −0.0043 |
| 0.10 | −0.0039 | −0.0024 | −0.0052 |
| 0.12 | −0.0047 | −0.0023 | −0.0062 |
| 0.14 | −0.0058 | −0.0023 | −0.0073 |
| 0.16 | −0.0072 | −0.0022 | −0.0085 |
| 0.18 | −0.0091 | −0.0022 | −0.0098 |
| 0.20 | −0.0114 | −0.0022 | −0.0110 |
| 0.22 | −0.0142 | −0.0024 | −0.0122 |
| 0.24 | −0.0175 | −0.0026 | −0.0134 |

Its rise is its mean move away from the gap at ±0.04 Å⁻¹, and a parabola has m/mₑ = 3.81 eV Å² × k² over that rise. These masses are the fitted series' at this one point, and the next section's average over all the warm carriers.

| Along | Rise (meV) | Mass (mₑ) |
| --- | --- | --- |
| (−0.91, −0.35, −0.19) | 0.10 | flat |
| [−2 2 1] | −0.10 | flat |
| [0 −1 2] | 0.40 | 15 |

The band at the electrons' edge, in eV from that edge, through k = (0, 0, 0.5):

| Distance (Å⁻¹) | Along [−1 1 0] | Along (0.70, 0.47, −0.53) | Along [0 1 2] |
| --- | --- | --- | --- |
| −0.24 | 0.0438 | 0.0195 | 0.0059 |
| −0.22 | 0.0399 | 0.0171 | 0.0050 |
| −0.20 | 0.0354 | 0.0147 | 0.0042 |
| −0.18 | 0.0306 | 0.0124 | 0.0034 |
| −0.16 | 0.0255 | 0.0101 | 0.0027 |
| −0.14 | 0.0205 | 0.0080 | 0.0021 |
| −0.12 | 0.0157 | 0.0060 | 0.0015 |
| −0.10 | 0.0113 | 0.0043 | 0.0010 |
| −0.08 | 0.0074 | 0.0028 | 0.0007 |
| −0.06 | 0.0043 | 0.0016 | 0.0004 |
| −0.04 | 0.0019 | 0.0007 | 0.0002 |
| −0.02 | 0.0005 | 0.0002 | 0.0000 |
| 0.00 | 0.0000 | 0.0000 | 0.0000 |
| 0.02 | 0.0005 | 0.0002 | 0.0000 |
| 0.04 | 0.0019 | 0.0007 | 0.0002 |
| 0.06 | 0.0043 | 0.0016 | 0.0004 |
| 0.08 | 0.0074 | 0.0028 | 0.0007 |
| 0.10 | 0.0113 | 0.0043 | 0.0010 |
| 0.12 | 0.0157 | 0.0060 | 0.0015 |
| 0.14 | 0.0205 | 0.0080 | 0.0021 |
| 0.16 | 0.0255 | 0.0101 | 0.0027 |
| 0.18 | 0.0306 | 0.0124 | 0.0034 |
| 0.20 | 0.0354 | 0.0147 | 0.0042 |
| 0.22 | 0.0399 | 0.0171 | 0.0050 |
| 0.24 | 0.0438 | 0.0195 | 0.0059 |

Its rises and masses are found in the same way.

| Along | Rise (meV) | Mass (mₑ) |
| --- | --- | --- |
| [−1 1 0] | 1.90 | 3.2 |
| (0.70, 0.47, −0.53) | 0.70 | 8.7 |
| [0 1 2] | 0.20 | flat |

### Effective masses

The mass that counts for conduction averages over every valley and band that the carriers occupy. With one time τ between collisions, σ = ne²τ/m, so the calculated σ/τ and n give the tensor 1/m without any knowledge of τ.

For holes at 300 K, BoltzTraP2 returned these densities and conductivities, with σ/τ in 10¹⁶ S/(m s):

| Fermi level into the band (eV) | Holes per cm³ | xx | xy | xz | yy | yz | zz |
| --- | --- | --- | --- | --- | --- | --- | --- |
| −0.280 | 1.39×10¹⁶ | 0.0023 | 0.0004 | 0.0002 | 0.0012 | 0.0004 | 0.0007 |
| −0.260 | 3.01×10¹⁶ | 0.0049 | 0.0009 | 0.0005 | 0.0026 | 0.0009 | 0.0015 |
| −0.240 | 6.52×10¹⁶ | 0.0107 | 0.0020 | 0.0011 | 0.0055 | 0.0019 | 0.0033 |
| −0.220 | 1.41×10¹⁷ | 0.0232 | 0.0043 | 0.0023 | 0.0120 | 0.0040 | 0.0072 |
| −0.200 | 3.06×10¹⁷ | 0.0504 | 0.0094 | 0.0050 | 0.0260 | 0.0087 | 0.0156 |
| −0.180 | 6.63×10¹⁷ | 0.1091 | 0.0204 | 0.0109 | 0.0563 | 0.0189 | 0.0337 |
| −0.160 | 1.44×10¹⁸ | 0.2363 | 0.0441 | 0.0236 | 0.1218 | 0.0408 | 0.0730 |
| −0.140 | 3.11×10¹⁸ | 0.5112 | 0.0954 | 0.0511 | 0.2636 | 0.0884 | 0.1579 |
| −0.120 | 6.72×10¹⁸ | 1.1034 | 0.2058 | 0.1101 | 0.5690 | 0.1907 | 0.3405 |
| −0.100 | 1.45×10¹⁹ | 2.3692 | 0.4412 | 0.2362 | 1.2223 | 0.4093 | 0.7304 |
| −0.080 | 3.10×10¹⁹ | 5.0329 | 0.9347 | 0.5004 | 2.5987 | 0.8690 | 1.5482 |
| −0.060 | 6.52×10¹⁹ | 10.4540 | 1.9304 | 1.0338 | 5.4078 | 1.8030 | 3.2010 |

Between those rows, the 1.0×10¹⁷ holes per cm³ of a net doping of 10¹⁷ have this σ/τ, in the same unit:

```
    0.016464     0.003074     0.001645
    0.003074     0.008487     0.002846
    0.001645     0.002846     0.005086
```

Dividing by ne²/mₑ = 0.2819, also in that unit, gives 1/m in 1/mₑ:

```
    0.05840     0.01090     0.00584
    0.01090     0.03011     0.01009
    0.00584     0.01009     0.01804
```

Its principal masses are 16 along (0.91, 0.35, 0.19), over 30 along [−2 2 1] and over 30 along [0 −1 2]. The conductivity mass of grains side by side is their harmonic mean, 28.2 mₑ. The Fermi level lies 0.229 eV from the edge, inside the gap, where one parabolic band of free electrons would hold 3.58×10¹⁵ per cm³. The density-of-states mass is therefore (1.00×10¹⁷/3.58×10¹⁵)^(2/3) = 9.21 mₑ.

With four different tenths of the k-points left out of the fit, though never the two at the edges, the conductivity mass is 28.22, 28.23, 28.22 and 28.19. Its largest change, 0.075 mₑ, is taken as the error from the sampling.

For electrons at 300 K, BoltzTraP2 returned these densities and conductivities, with σ/τ in 10¹⁶ S/(m s):

| Fermi level into the band (eV) | Electrons per cm³ | xx | xy | xz | yy | yz | zz |
| --- | --- | --- | --- | --- | --- | --- | --- |
| −0.274 | 1.32×10¹⁶ | 0.0014 | −0.0012 | 0.0000 | 0.0021 | −0.0003 | 0.0004 |
| −0.254 | 2.85×10¹⁶ | 0.0031 | −0.0025 | −0.0001 | 0.0045 | −0.0007 | 0.0008 |
| −0.234 | 6.18×10¹⁶ | 0.0067 | −0.0054 | −0.0002 | 0.0097 | −0.0014 | 0.0017 |
| −0.214 | 1.34×10¹⁷ | 0.0145 | −0.0117 | −0.0004 | 0.0210 | −0.0031 | 0.0037 |
| −0.194 | 2.90×10¹⁷ | 0.0315 | −0.0255 | −0.0008 | 0.0455 | −0.0067 | 0.0080 |
| −0.174 | 6.29×10¹⁷ | 0.0683 | −0.0552 | −0.0018 | 0.0985 | −0.0146 | 0.0174 |
| −0.154 | 1.36×10¹⁸ | 0.1479 | −0.1194 | −0.0038 | 0.2133 | −0.0316 | 0.0377 |
| −0.134 | 2.95×10¹⁸ | 0.3197 | −0.2583 | −0.0083 | 0.4614 | −0.0683 | 0.0816 |
| −0.114 | 6.38×10¹⁸ | 0.6895 | −0.5571 | −0.0178 | 0.9951 | −0.1472 | 0.1758 |
| −0.094 | 1.37×10¹⁹ | 1.4778 | −1.1944 | −0.0382 | 2.1341 | −0.3152 | 0.3762 |
| −0.074 | 2.94×10¹⁹ | 3.1274 | −2.5295 | −0.0805 | 4.5215 | −0.6653 | 0.7940 |
| −0.054 | 6.21×10¹⁹ | 6.4448 | −5.2206 | −0.1646 | 9.3399 | −1.3640 | 1.6269 |

Between those rows, the 1.0×10¹⁷ electrons per cm³ of a net doping of 10¹⁷ have this σ/τ, in the same unit:

```
    0.010866    -0.008776    -0.000282
   -0.008776     0.015675    -0.002322
   -0.000282    -0.002322     0.002773
```

Dividing by ne²/mₑ = 0.2819, also in that unit, gives 1/m in 1/mₑ:

```
    0.03854    -0.03113    -0.00100
   -0.03113     0.05561    -0.00824
   -0.00100    -0.00824     0.00984
```

Its principal masses are 13 along [−1 1 0], over 30 along (0.70, 0.47, −0.53) and over 30 along [0 1 2]. The conductivity mass of grains side by side is their harmonic mean, 28.9 mₑ. The Fermi level lies 0.221 eV from the edge, inside the gap, where one parabolic band of free electrons would hold 4.81×10¹⁵ per cm³. The density-of-states mass is therefore (1.00×10¹⁷/4.81×10¹⁵)^(2/3) = 7.56 mₑ.

With four different tenths of the k-points left out of the fit, though never the two at the edges, the conductivity mass is 28.89, 28.84, 28.87 and 28.85. Its largest change, 0.042 mₑ, is taken as the error from the sampling. BoltzTraP2's four fits and sums, for both carriers, took 24 s on 4 CPUs (Intel Xeon).

Hotter carriers reach further from the edge, where a band is no longer a parabola and other valleys begin:

| Carriers | T (K) | Lightest | Middle | Heaviest | Conductivity mass | Density-of-states mass |
| --- | --- | --- | --- | --- | --- | --- |
| holes | 300 | 15.7 | over 30 | over 30 | 28.2 | 9.21 |
| holes | 600 | 26.9 | over 30 | over 30 | over 30 | 6.54 |
| holes | 900 | over 30 | over 30 | over 30 | over 30 | 5.68 |
| electrons | 300 | 12.5 | over 30 | over 30 | 28.9 | 7.56 |
| electrons | 600 | 26.8 | over 30 | over 30 | over 30 | 5.77 |
| electrons | 900 | over 30 | over 30 | over 30 | over 30 | 4.75 |

### The undoped crystal

A band holds carriers as N = 2(m kT/2πħ²)^(3/2) levels at its edge would, with m the density-of-states mass above. Heat then excites nᵢ = √(N_c N_v) exp(−E_g/2kT) of each kind. The gap is 0.654 eV, as these bands have it, and is kept at its value for atoms at rest.

| T (K) | N_c (per cm³) | N_v (per cm³) | E_g/2kT | nᵢ (per cm³) | Fermi level above the valence top (eV) |
| --- | --- | --- | --- | --- | --- |
| 300 | 5.22×10²⁰ | 7.01×10²⁰ | 12.64 | 1.95×10¹⁵ | 0.331 |
| 600 | 9.85×10²⁰ | 1.19×10²¹ | 6.32 | 1.94×10¹⁸ | 0.332 |
| 900 | 1.35×10²¹ | 1.77×10²¹ | 4.21 | 2.28×10¹⁹ | 0.337 |

### Limits

A mass's error bar is its largest change when a tenth of the k-points is left out of the fit. That covers the sampling alone, and not the functional or the model. Spin–orbit coupling is left out of F3-1, though heavy elements make up much of a band edge in the run that relaxed the cell, so that side's mass is uncertain. Any open shell's filling is the one in which the run settled, and wasn't compared with others. No Boltzmann mobility is given. Moments that heat has disordered would scatter the carriers and change their bands, which this calculation leaves out. Whether the crystal can be doped is a question for its defects.

## Thermoelectric transport in CrGaPRu3O9 (F3)

The bands are VASP's, in r²SCAN, with a Hubbard U where the polymorph has one.

The values are those of state F3-1, which stands for the polymorph. The bands, and any rates of scattering, are those of the calculation of the carriers.

### From the bands alone

The Seebeck coefficient S is the mean entropy that a carrier takes with it, over its charge. It depends on how the time between collisions changes with energy, and not on its size, so with few carriers, all of one kind, the bands nearly settle it. Rigid bands are filled to each doping. Two simple models show how much it hangs on the scattering: one time for all carriers, and a rate in proportion to the density of states, as sound waves give. σ/τ is the conductivity for each second of that one time. A mean S is tr(σS)/tr σ, in which each direction counts by its conductivity, so off-diagonal terms can put it outside the three entries shown. The second model's rate can turn the sign of S, which is that model's doing and no prediction. Where heat excites about as many carriers as the doping gives, electrons and holes cancel in S, which then hangs on the gap and on the ratio of their times.

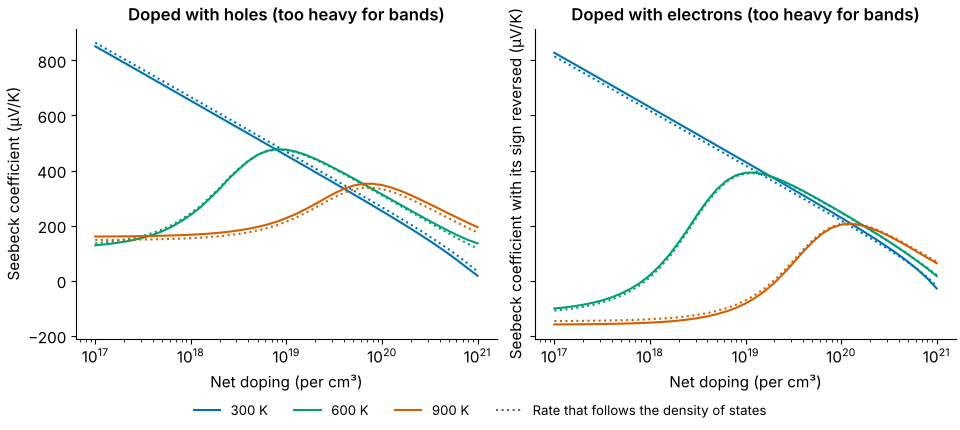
The Seebeck coefficient of CrGaPRu3O9 (F3) from its bands alone, for grains side by side. Solid lines give every carrier the same time between collisions, and dotted ones a rate of scattering in proportion to the density of states. Where the carriers are too heavy for bands, the values are only formal.

With holes, which are too heavy for band transport, so that these are formal values, BoltzTraP2's sums give the following, with S in μV/K:

| T (K) | Net doping per cm³ | Fermi level into the band (eV) | S xx | S yy | S zz | Mean S | Mean S in the second model | σ/τ (S/(m s)) |
| --- | --- | --- | --- | --- | --- | --- | --- | --- |
| 300 | 10¹⁷ | −0.229 | +853 | +857 | +842 | +851 | +864 | 1.00×10¹⁴ |
| 300 | 3×10¹⁷ | −0.201 | +759 | +764 | +748 | +757 | +770 | 3.00×10¹⁴ |
| 300 | 10¹⁸ | −0.169 | +655 | +661 | +644 | +653 | +667 | 1.00×10¹⁵ |
| 300 | 3×10¹⁸ | −0.141 | +561 | +566 | +550 | +559 | +572 | 3.00×10¹⁵ |
| 300 | 10¹⁹ | −0.110 | +457 | +462 | +446 | +455 | +468 | 9.97×10¹⁵ |
| 300 | 3×10¹⁹ | −0.081 | +361 | +367 | +350 | +359 | +373 | 2.97×10¹⁶ |
| 300 | 10²⁰ | −0.048 | +255 | +260 | +244 | +253 | +267 | 9.59×10¹⁶ |
| 300 | 3×10²⁰ | −0.015 | +151 | +157 | +142 | +150 | +165 | 2.61×10¹⁷ |
| 300 | 10²¹ | +0.038 | +22 | +20 | +24 | +18 | +33 | 5.18×10¹⁷ |
| 600 | 10¹⁷ | −0.330 | +291 | −56 | +302 | +128 | +136 | 2.06×10¹⁵ |
| 600 | 3×10¹⁷ | −0.328 | +306 | −38 | +320 | +154 | +161 | 2.09×10¹⁵ |
| 600 | 10¹⁸ | −0.319 | +358 | +31 | +378 | +239 | +245 | 2.20×10¹⁵ |
| 600 | 3×10¹⁸ | −0.295 | +448 | +215 | +477 | +396 | +399 | 2.82×10¹⁵ |
| 600 | 10¹⁹ | −0.245 | +483 | +424 | +512 | +476 | +474 | 6.38×10¹⁵ |
| 600 | 3×10¹⁹ | −0.189 | +416 | +402 | +443 | +413 | +410 | 1.80×10¹⁶ |
| 600 | 10²⁰ | −0.125 | +316 | +307 | +345 | +313 | +310 | 5.82×10¹⁶ |
| 600 | 3×10²⁰ | −0.063 | +223 | +213 | +257 | +221 | +215 | 1.63×10¹⁷ |
| 600 | 10²¹ | +0.020 | +136 | +119 | +187 | +136 | +117 | 4.34×10¹⁷ |
| 900 | 10¹⁷ | −0.337 | +260 | +13 | +313 | +160 | +148 | 1.68×10¹⁶ |
| 900 | 3×10¹⁷ | −0.337 | +261 | +14 | +314 | +162 | +149 | 1.68×10¹⁶ |
| 900 | 10¹⁸ | −0.336 | +264 | +18 | +317 | +167 | +154 | 1.69×10¹⁶ |
| 900 | 3×10¹⁸ | −0.332 | +273 | +30 | +327 | +181 | +169 | 1.71×10¹⁶ |
| 900 | 10¹⁹ | −0.320 | +300 | +74 | +356 | +228 | +214 | 1.81×10¹⁶ |
| 900 | 3×10¹⁹ | −0.289 | +346 | +184 | +402 | +313 | +299 | 2.27×10¹⁶ |
| 900 | 10²⁰ | −0.217 | +349 | +304 | +400 | +347 | +333 | 4.87×10¹⁶ |
| 900 | 3×10²⁰ | −0.130 | +278 | +266 | +328 | +282 | +266 | 1.32×10¹⁷ |
| 900 | 10²¹ | −0.021 | +187 | +181 | +240 | +195 | +175 | 3.94×10¹⁷ |

With four different tenths of the k-points left out of the fit, the mean S at 300 K and 10¹⁹ holes per cm³ is +454.6, +454.5, +454.5 and +454.7.

With electrons, which are too heavy for band transport, so that these are formal values, BoltzTraP2's sums give the following, with S in μV/K:

| T (K) | Net doping per cm³ | Fermi level into the band (eV) | S xx | S yy | S zz | Mean S | Mean S in the second model | σ/τ (S/(m s)) |
| --- | --- | --- | --- | --- | --- | --- | --- | --- |
| 300 | 10¹⁷ | −0.221 | −823 | −836 | −814 | −827 | −815 | 9.78×10¹³ |
| 300 | 3×10¹⁷ | −0.193 | −732 | −744 | −722 | −734 | −721 | 2.93×10¹⁴ |
| 300 | 10¹⁸ | −0.162 | −628 | −640 | −619 | −630 | −617 | 9.76×10¹⁴ |
| 300 | 3×10¹⁸ | −0.133 | −534 | −545 | −524 | −535 | −522 | 2.92×10¹⁵ |
| 300 | 10¹⁹ | −0.102 | −430 | −441 | −420 | −431 | −418 | 9.70×10¹⁵ |
| 300 | 3×10¹⁹ | −0.073 | −334 | −346 | −325 | −336 | −323 | 2.87×10¹⁶ |
| 300 | 10²⁰ | −0.041 | −228 | −239 | −218 | −229 | −218 | 9.09×10¹⁶ |
| 300 | 3×10²⁰ | −0.008 | −125 | −134 | −114 | −124 | −118 | 2.33×10¹⁷ |
| 300 | 10²¹ | +0.044 | +14 | +21 | +30 | +28 | +19 | 3.71×10¹⁷ |
| 600 | 10¹⁷ | −0.321 | +273 | −74 | +282 | +101 | +109 | 2.06×10¹⁵ |
| 600 | 3×10¹⁷ | −0.318 | +256 | −92 | +262 | +74 | +81 | 2.05×10¹⁵ |
| 600 | 10¹⁸ | −0.309 | +192 | −146 | +189 | −20 | −12 | 2.06×10¹⁵ |
| 600 | 3×10¹⁸ | −0.285 | +8 | −254 | −14 | −230 | −223 | 2.38×10¹⁵ |
| 600 | 10¹⁹ | −0.235 | −295 | −370 | −308 | −392 | −389 | 4.94×10¹⁵ |
| 600 | 3×10¹⁹ | −0.179 | −341 | −347 | −338 | −348 | −346 | 1.36×10¹⁶ |
| 600 | 10²⁰ | −0.115 | −257 | −252 | −251 | −248 | −247 | 4.31×10¹⁶ |
| 600 | 3×10²⁰ | −0.053 | −160 | −150 | −154 | −147 | −147 | 1.13×10¹⁷ |
| 600 | 10²¹ | +0.035 | −42 | −16 | −42 | −17 | −21 | 2.16×10¹⁷ |
| 900 | 10¹⁷ | −0.316 | +259 | +11 | +312 | +159 | +146 | 1.68×10¹⁶ |
| 900 | 3×10¹⁷ | −0.316 | +258 | +10 | +311 | +157 | +145 | 1.68×10¹⁶ |
| 900 | 10¹⁸ | −0.315 | +255 | +6 | +308 | +152 | +140 | 1.67×10¹⁶ |
| 900 | 3×10¹⁸ | −0.311 | +245 | −5 | +297 | +137 | +125 | 1.65×10¹⁶ |
| 900 | 10¹⁹ | −0.299 | +209 | −43 | +257 | +83 | +71 | 1.63×10¹⁶ |
| 900 | 3×10¹⁹ | −0.268 | +97 | −119 | +131 | −55 | −64 | 1.73×10¹⁶ |
| 900 | 10²⁰ | −0.195 | −131 | −195 | −125 | −204 | −207 | 3.03×10¹⁶ |
| 900 | 3×10²⁰ | −0.106 | −175 | −160 | −181 | −166 | −169 | 7.32×10¹⁶ |
| 900 | 10²¹ | +0.014 | −99 | −51 | −120 | −63 | −70 | 1.58×10¹⁷ |

With four different tenths of the k-points left out of the fit, the mean S at 300 K and 10¹⁹ electrons per cm³ is −431.0, −431.1, −431.0 and −431.0.

### Limits

The error bar on a Seebeck coefficient from the bands alone is its largest change when a tenth of the k-points is left out of the fit. That covers the sampling alone, and not the functional or the model. Spin–orbit coupling is left out of F3-1, though heavy elements make up much of a band edge in the run that relaxed the cell, so that side's mass is uncertain. U − J is 2.3 eV on Cr d, as fixed by matching HSE06's moment in this compound; 1.2 eV on Ru d, as fixed by matching half of HSE06's gap in this compound. The moments were started parallel, which needn't be the lowest order, and the cell ended with 22.0 μB. The relaxed orderings of this polymorph have up to 24 in as many atoms, but this ordering had no larger a moment when it was relaxed than it has here. That state is kept at every temperature. That parts the two spins' edges by 228 meV for holes and 124 meV for electrons. Once heat disorders the moments both spins would count alike, which can double a band's effective density of states and add up to (k/e) ln 2 to the size of its Seebeck coefficient. Any open shell's filling is the one in which the run settled, and wasn't compared with others. No power factor is given. Moments that heat has disordered would scatter the carriers and change their bands, which this calculation leaves out. The holes are so heavy that they may hop, and the Seebeck coefficient of a band then doesn't apply. The electrons are so heavy that they may hop, and the Seebeck coefficient of a band then doesn't apply. The bands are taken as rigid, and as they are at 0 K. Whether the crystal can be doped so far, or survives these temperatures, isn't decided here.
